# Simulated properties of Mg3TeI10, polymorph S5

The nominal charges in Mg3TeI10 are Mg +2, Te +4 and I -1. A structure search gave the polymorphs and their orderings their names. “The learned potential” is the interatomic potential of that search. Our DFT code, like VASP, is a plane-wave DFT code. These logs supplement a report on the compound, whose other calculations supply the inputs that aren't derived here.

S5, an ordered state, as relaxed in r²SCAN+rVV10 with no U, in fractional coordinates:
P1; a 7.223, b 11.044, c 13.994, α 96.5, β 94.9, γ 109.1
Mg 0.783 0.400 0.838
Mg 0.185 0.200 0.839
Mg 0.584 0.000 0.839
Mg 0.383 0.600 0.839
Mg 0.250 0.501 0.340
Mg 0.983 0.799 0.839
Te 0.636 0.273 0.340
Te 0.863 0.729 0.340
I 0.550 0.225 0.958
I 0.417 0.376 0.718
I 0.825 0.929 0.465
I 0.820 0.174 0.718
I 0.218 0.725 0.463
I 0.601 0.526 0.467
I 0.018 0.326 0.463
I 0.283 0.278 0.216
I 0.220 0.976 0.718
I 0.422 0.122 0.465
I 0.076 0.879 0.214
I 0.482 0.675 0.216
I 0.148 0.423 0.959
I 0.899 0.476 0.212
I 0.673 0.073 0.214
I 0.950 0.023 0.960
I 0.349 0.824 0.960
I 0.018 0.576 0.719
I 0.617 0.776 0.719
I 0.748 0.623 0.959
Mg has 6 I at 2.89–2.94 Å; Te has 6 I at 2.77–3.24 Å.
By those neighbours, the Mg polyhedra share edges with one another and form isolated groups and sheets; the Te polyhedra share edges with one another and form isolated groups. All the bonds between cations and anions together form chains and sheets.

A calculation below may use another cell or other axes, or relax the structure again.

## Charges and bonding of Mg3TeI10 in polymorph S5

It is one ordered structure, in space group P1.

Bader's analysis divides space at the surfaces across which the electron density has no gradient, so that each nucleus has a basin. The basins were found in the density of all electrons, rebuilt from the projector-augmented waves, with the weights of Yu and Trinkle in critic2. The smooth valence density was then added up in them, since a grid can't resolve the cusps at the nuclei.

The cell has 28 atoms, and these vectors in Å, which fix the axes x, y and z and all fractional coordinates: a₁ = (7.2226, 0.0001, -0.0013); a₂ = (-3.6101, 10.4371, 0.0023); a₃ = (-1.1978, -2.0887, 13.7857). The density is that of r²SCAN+rVV10 in VASP at 600 eV, on a 4×3×2 mesh of k-points, and is tabulated on a grid of 128×192×240 points.

```
       N       E                     dE             d eps       ncg     rms          rms(c)
DAV:   1    -0.584853123314E+03   -0.58485E+03   -0.58737E+00  3465   0.731E+00    0.544E+00
DAV:   2    -0.584671932076E+03    0.18119E+00   -0.56376E-01  3780   0.197E+00    0.642E+00
DAV:   3    -0.584670505880E+03    0.14262E-02   -0.69291E-02  4395   0.541E-01    0.506E+00
DAV:   4    -0.584649239448E+03    0.21266E-01   -0.48396E-02  3795   0.561E-01    0.118E+00
DAV:   5    -0.584650476817E+03   -0.12374E-02   -0.15686E-02  4035   0.255E-01    0.484E-01
DAV:   6    -0.584650342349E+03    0.13447E-03   -0.49758E-04  4245   0.558E-02    0.403E-01
DAV:   7    -0.584650186556E+03    0.15579E-03   -0.39350E-04  4215   0.520E-02    0.127E-01
DAV:   8    -0.584650200530E+03   -0.13974E-04   -0.35393E-04  4020   0.410E-02    0.107E-01
DAV:   9    -0.584650194063E+03    0.64667E-05   -0.40278E-05  3780   0.171E-02
   1 F= -.58465019E+03 E0= -.58465019E+03  d E =-.184872E-15
```

This is critic2's table, with the atoms in order of atomic number. Volumes are in bohr³, each of 0.14818 Å³. The last column has the valence electrons in each basin, and the columns cp, ncp and mult, which label the sites, aren't used. Nor are Pop and Lap, the sums of the whole density and its Laplacian, which the cusps spoil.

```
* Integrated atomic properties
# Integrable properties 1 to 4
# Id   cp   ncp   Name  Z   mult     Volume            Pop             Lap          electrons
  1    1    1      Mg   12  --   4.57442546E+01  1.03961910E+01  1.14703624E-01  3.68344834E-01
  2    2    2      Mg   12  --   4.56385512E+01  1.02498800E+01  2.82073687E-02  3.68465039E-01
  3    3    3      Mg   12  --   4.56660665E+01  1.02823431E+01 -2.46428592E-01  3.68419050E-01
  4    4    4      Mg   12  --   4.56669013E+01  1.03409082E+01  3.33524248E-02  3.68328765E-01
  5    5    5      Mg   12  --   4.54836513E+01  1.03119862E+01 -4.10937216E-01  3.70507504E-01
  6    6    6      Mg   12  --   4.57853172E+01  1.02548794E+01  9.90640167E-02  3.68108625E-01
  7    7    7      Te   52  --   1.60709299E+02  4.93691121E+01 -4.12144961E-01  5.11505225E+00
  8    8    8      Te   52  --   1.60666088E+02  4.94274063E+01 -6.75578598E-01  5.11516159E+00
  9    9    9      I    53  --   3.23608713E+02  5.29442497E+01  8.69899017E-01  7.81473643E+00
  10   10   10     I    53  --   3.23365246E+02  5.27489406E+01 -2.84191261E-01  7.81369298E+00
  11   11   11     I    53  --   3.20348611E+02  5.14231364E+01  8.41930872E-02  7.18254819E+00
  12   12   12     I    53  --   3.24390329E+02  5.21974453E+01  6.69598239E-01  7.81295305E+00
  13   13   13     I    53  --   3.19323776E+02  5.83031199E+01  2.70904504E+00  7.43600448E+00
  14   14   14     I    53  --   3.04522022E+02  5.92707336E+01 -1.78453600E+00  7.47612620E+00
  15   15   15     I    53  --   3.19246320E+02  5.19200184E+01  7.21326094E-01  7.43523749E+00
  16   16   16     I    53  --   3.20223351E+02  5.19804711E+01 -2.37728533E-01  7.43439702E+00
  17   17   17     I    53  --   3.24336441E+02  5.21466409E+01 -2.83654197E-03  7.81310822E+00
  18   18   18     I    53  --   3.20606194E+02  5.14776836E+01 -2.33857916E-01  7.18278425E+00
  19   19   19     I    53  --   3.21732354E+02  5.14747028E+01 -2.09792433E-01  7.18325760E+00
  20   20   20     I    53  --   3.20177372E+02  5.24115276E+01 -9.00632793E-01  7.43379288E+00
  21   21   21     I    53  --   3.23609236E+02  5.48532799E+01 -1.23504014E+00  7.81244901E+00
  22   22   22     I    53  --   3.05369074E+02  5.43898847E+01  5.40321669E-01  7.47558389E+00
  23   23   23     I    53  --   3.21533238E+02  5.51190329E+01  5.73436741E-01  7.18217009E+00
  24   24   24     I    53  --   3.26894164E+02  5.20639810E+01 -4.30293405E-01  7.81278569E+00
  25   25   25     I    53  --   3.26978430E+02  5.20704310E+01  6.94300170E-01  7.81296578E+00
  26   26   26     I    53  --   3.24304876E+02  5.20604086E+01  1.67112412E-01  7.81474493E+00
  27   27   27     I    53  --   3.23187693E+02  5.25220925E+01 -8.53853764E-01  7.81338374E+00
  28   28   28     I    53  --   3.23821833E+02  5.24211520E+01  6.13292249E-01  7.81489029E+00
------------------------------------------------------------------------------------------------
  Sum                            7.01293940E+03  1.22443164E+03 -2.39023246E-11  1.64000000E+02
```

critic2 took 7.8 s, reading the grids included, with 16 threads (AMD EPYC).

The basins hold 164.000 of the cell's 164 valence electrons, and fill 1039.21 of its 1039.21 Å³. An atom's charge is the valence count that the calculation gives it, less the electrons N in its basin. Its radius is that of a sphere of the basin's volume.

| Site | Atoms | Fractional position | Valence | N | Charge (e) | Volume (Å³) | Radius (Å) |
| --- | --- | --- | --- | --- | --- | --- | --- |
| Mg1 | 1 | 0.783 0.400 0.838 | 2 | 0.368 | +1.632 | 6.78 | 1.17 |
| Mg2 | 1 | 0.185 0.200 0.839 | 2 | 0.368 | +1.631 | 6.76 | 1.17 |
| Mg3 | 1 | 0.584 0.000 0.839 | 2 | 0.368 | +1.632 | 6.77 | 1.17 |
| Mg4 | 1 | 0.383 0.600 0.839 | 2 | 0.368 | +1.632 | 6.77 | 1.17 |
| Mg5 | 1 | 0.250 0.501 0.340 | 2 | 0.370 | +1.629 | 6.74 | 1.17 |
| Mg6 | 1 | 0.983 0.799 0.839 | 2 | 0.368 | +1.632 | 6.78 | 1.17 |
| Te1 | 1 | 0.636 0.273 0.340 | 6 | 5.115 | +0.885 | 23.81 | 1.78 |
| Te2 | 1 | 0.863 0.729 0.340 | 6 | 5.115 | +0.885 | 23.81 | 1.78 |
| I1 | 1 | 0.550 0.225 0.958 | 7 | 7.815 | -0.815 | 47.95 | 2.25 |
| I2 | 1 | 0.417 0.376 0.718 | 7 | 7.814 | -0.814 | 47.92 | 2.25 |
| I3 | 1 | 0.825 0.929 0.465 | 7 | 7.183 | -0.183 | 47.47 | 2.25 |
| I4 | 1 | 0.820 0.174 0.718 | 7 | 7.813 | -0.813 | 48.07 | 2.26 |
| I5 | 1 | 0.218 0.725 0.463 | 7 | 7.436 | -0.436 | 47.32 | 2.24 |
| I6 | 1 | 0.601 0.526 0.467 | 7 | 7.476 | -0.476 | 45.13 | 2.21 |
| I7 | 1 | 0.018 0.326 0.463 | 7 | 7.435 | -0.435 | 47.31 | 2.24 |
| I8 | 1 | 0.283 0.278 0.216 | 7 | 7.434 | -0.434 | 47.45 | 2.25 |
| I9 | 1 | 0.220 0.976 0.718 | 7 | 7.813 | -0.813 | 48.06 | 2.26 |
| I10 | 1 | 0.422 0.122 0.465 | 7 | 7.183 | -0.183 | 47.51 | 2.25 |
| I11 | 1 | 0.076 0.879 0.214 | 7 | 7.183 | -0.183 | 47.68 | 2.25 |
| I12 | 1 | 0.482 0.675 0.216 | 7 | 7.434 | -0.434 | 47.45 | 2.25 |
| I13 | 1 | 0.148 0.423 0.959 | 7 | 7.812 | -0.812 | 47.95 | 2.25 |
| I14 | 1 | 0.899 0.476 0.212 | 7 | 7.476 | -0.476 | 45.25 | 2.21 |
| I15 | 1 | 0.673 0.073 0.214 | 7 | 7.182 | -0.182 | 47.65 | 2.25 |
| I16 | 1 | 0.950 0.023 0.960 | 7 | 7.813 | -0.813 | 48.44 | 2.26 |
| I17 | 1 | 0.349 0.824 0.960 | 7 | 7.813 | -0.813 | 48.45 | 2.26 |
| I18 | 1 | 0.018 0.576 0.719 | 7 | 7.815 | -0.815 | 48.06 | 2.26 |
| I19 | 1 | 0.617 0.776 0.719 | 7 | 7.813 | -0.813 | 47.89 | 2.25 |
| I20 | 1 | 0.748 0.623 0.959 | 7 | 7.815 | -0.815 | 47.99 | 2.25 |

For an error bar the charges were found again in r²SCAN with lighter settings: 500 eV, a 2×1×1 mesh, a grid of 100×160×200 points and no rVV10.

```
* Integrated atomic properties
# Integrable properties 1 to 4
# Id   cp   ncp   Name  Z   mult     Volume            Pop             Lap          electrons
  1    1    1      Mg   12  --   4.58243947E+01  1.01931958E+01  3.53522033E-02  3.67968297E-01
  2    2    2      Mg   12  --   4.57245704E+01  1.02287528E+01  1.71596126E-01  3.68289075E-01
  3    3    3      Mg   12  --   4.57523025E+01  1.03423934E+01  3.43127111E-02  3.68187940E-01
  4    4    4      Mg   12  --   4.57512396E+01  1.03904100E+01  1.76615669E-01  3.68080589E-01
  5    5    5      Mg   12  --   4.55765062E+01  1.10020966E+01  3.39930798E-01  3.69828940E-01
  6    6    6      Mg   12  --   4.58744508E+01  1.03124637E+01 -2.90617776E-01  3.68004837E-01
  7    7    7      Te   52  --   1.60669146E+02  4.95802362E+01  3.41196492E-01  5.11450563E+00
  8    8    8      Te   52  --   1.60622064E+02  4.95070552E+01  1.47608925E-01  5.11454079E+00
  9    9    9      I    53  --   3.23563015E+02  5.32587273E+01 -9.02250657E-01  7.81443131E+00
  10   10   10     I    53  --   3.23330000E+02  5.16580602E+01 -1.13004129E-01  7.81441869E+00
  11   11   11     I    53  --   3.20301803E+02  5.15359530E+01  5.78569577E-01  7.17965678E+00
  12   12   12     I    53  --   3.24368988E+02  5.26008857E+01  3.11079852E-01  7.81293023E+00
  13   13   13     I    53  --   3.19305293E+02  5.17853466E+01 -1.78823776E+00  7.43727428E+00
  14   14   14     I    53  --   3.04542706E+02  5.18946476E+01  9.83369969E-01  7.47672513E+00
  15   15   15     I    53  --   3.19178755E+02  5.17264518E+01 -2.94602304E-01  7.43616645E+00
  16   16   16     I    53  --   3.20223375E+02  5.17223198E+01 -4.38536757E-02  7.43559830E+00
  17   17   17     I    53  --   3.24286486E+02  5.28146257E+01  8.02921607E-02  7.81416315E+00
  18   18   18     I    53  --   3.20732006E+02  5.17873842E+01 -9.10387636E-01  7.18357775E+00
  19   19   19     I    53  --   3.21862138E+02  5.12385901E+01 -2.16751696E+00  7.18356194E+00
  20   20   20     I    53  --   3.20098690E+02  5.52735296E+01  4.59010143E-01  7.43464370E+00
  21   21   21     I    53  --   3.23542827E+02  5.40168278E+01  3.30075389E-01  7.81225298E+00
  22   22   22     I    53  --   3.05357527E+02  5.18841998E+01  1.97136239E-01  7.47640277E+00
  23   23   23     I    53  --   3.21470954E+02  5.12104924E+01  1.49734179E+00  7.17893124E+00
  24   24   24     I    53  --   3.26827948E+02  5.80973231E+01  1.35503931E-01  7.81299633E+00
  25   25   25     I    53  --   3.26933533E+02  7.19312824E+01  1.47062789E+00  7.81323157E+00
  26   26   26     I    53  --   3.24274408E+02  5.26082216E+01  2.52038089E-01  7.81510867E+00
  27   27   27     I    53  --   3.23143340E+02  5.22858180E+01 -3.39109295E-01  7.81325925E+00
  28   28   28     I    53  --   3.23800935E+02  5.25648742E+01 -6.92077757E-01  7.81526346E+00
------------------------------------------------------------------------------------------------
  Sum                            7.01293940E+03  1.23345216E+03 -1.66506808E-11  1.64000000E+02
```

critic2 took 4.3 s, reading the grids included, with 16 threads (AMD EPYC).

Then they were found with those settings in the hybrid HSE06.

```
       N       E                     dE             d eps       ncg     rms          rms(c)
DAV:   1    -0.795243632263E+02   -0.79524E+02   -0.32862E+00   540   0.570E+00    0.870E-01
DAV:   2    -0.795495333015E+02   -0.25170E-01   -0.14929E-01   660   0.866E-01    0.741E-01
DAV:   3    -0.795451103945E+02    0.44229E-02   -0.10348E-02   750   0.241E-01    0.580E-01
DAV:   4    -0.795427312542E+02    0.23791E-02   -0.32412E-03   600   0.124E-01    0.430E-01
DAV:   5    -0.795417246497E+02    0.10066E-02   -0.13574E-03   480   0.760E-02    0.323E-01
DAV:   6    -0.795412295737E+02    0.49508E-03   -0.48047E-04   480   0.515E-02    0.244E-01
DAV:   7    -0.795409739482E+02    0.25563E-03   -0.21318E-04   360   0.382E-02    0.184E-01
DAV:   8    -0.795408394388E+02    0.13451E-03   -0.11910E-04   390   0.313E-02    0.138E-01
DAV:   9    -0.795407677503E+02    0.71689E-04   -0.69628E-05   390   0.248E-02    0.104E-01
DAV:  10    -0.795407289671E+02    0.38783E-04   -0.46560E-05   360   0.213E-02    0.780E-02
DAV:  11    -0.795407074335E+02    0.21534E-04   -0.31707E-05   390   0.180E-02    0.585E-02
DAV:  12    -0.795406948317E+02    0.12602E-04   -0.23770E-05   390   0.155E-02    0.439E-02
DAV:  13    -0.795406869486E+02    0.78831E-05   -0.17080E-05   360   0.134E-02    0.329E-02
DAV:  14    -0.795406815531E+02    0.53955E-05   -0.12999E-05   390   0.114E-02
   1 F= -.79540682E+02 E0= -.79540682E+02  d E =-.117468E-14
```

```
* Integrated atomic properties
# Integrable properties 1 to 4
# Id   cp   ncp   Name  Z   mult     Volume            Pop             Lap          electrons
  1    1    1      Mg   12  --   4.64985860E+01  1.02109306E+01  4.42048781E-02  3.84459680E-01
  2    2    2      Mg   12  --   4.63936493E+01  1.02465104E+01  1.61236623E-01  3.84799850E-01
  3    3    3      Mg   12  --   4.64212909E+01  1.03601468E+01  3.51331236E-02  3.84692585E-01
  4    4    4      Mg   12  --   4.64213859E+01  1.04081453E+01  2.21212746E-01  3.84564634E-01
  5    5    5      Mg   12  --   4.62324135E+01  1.10192443E+01  3.07369134E-01  3.85976361E-01
  6    6    6      Mg   12  --   4.65485063E+01  1.03302326E+01 -3.14503610E-01  3.84525770E-01
  7    7    7      Te   52  --   1.60041735E+02  4.95475808E+01  3.86963489E-01  5.08237269E+00
  8    8    8      Te   52  --   1.59995473E+02  4.94744439E+01  1.15830790E-01  5.08243485E+00
  9    9    9      I    53  --   3.23164635E+02  5.32501858E+01 -9.87657777E-01  7.80526969E+00
  10   10   10     I    53  --   3.22938926E+02  5.16500883E+01 -3.25847751E-02  7.80577248E+00
  11   11   11     I    53  --   3.19957230E+02  5.15319871E+01  5.04834548E-01  7.17695106E+00
  12   12   12     I    53  --   3.24082865E+02  5.25935535E+01  3.52949515E-01  7.80493255E+00
  13   13   13     I    53  --   3.19393953E+02  5.17889147E+01 -1.97984052E+00  7.44207660E+00
  14   14   14     I    53  --   3.05412726E+02  5.19152443E+01  1.12330950E+00  7.49836069E+00
  15   15   15     I    53  --   3.19263507E+02  5.17298852E+01 -2.52270479E-01  7.44084775E+00
  16   16   16     I    53  --   3.20305134E+02  5.17257498E+01 -1.96757291E-01  7.44028608E+00
  17   17   17     I    53  --   3.23989631E+02  5.28069791E+01  6.35107827E-02  7.80586345E+00
  18   18   18     I    53  --   3.20384532E+02  5.17834268E+01 -9.52925631E-01  7.18091141E+00
  19   19   19     I    53  --   3.21509230E+02  5.12346217E+01 -2.13908255E+00  7.18094627E+00
  20   20   20     I    53  --   3.20173726E+02  5.52767095E+01  3.11573046E-01  7.43913007E+00
  21   21   21     I    53  --   3.23164727E+02  5.40090042E+01  2.41772023E-01  7.80379019E+00
  22   22   22     I    53  --   3.06218570E+02  5.19046169E+01  3.74511443E-01  7.49786466E+00
  23   23   23     I    53  --   3.21121230E+02  5.12063758E+01  1.46491530E+00  7.17621154E+00
  24   24   24     I    53  --   3.26577562E+02  5.80902391E+01  5.20188412E-02  7.80529492E+00
  25   25   25     I    53  --   3.26682893E+02  7.19242112E+01  1.40479769E+00  7.80553328E+00
  26   26   26     I    53  --   3.23889061E+02  5.25991124E+01  2.22077099E-01  7.80542074E+00
  27   27   27     I    53  --   3.22750283E+02  5.22779197E+01 -9.48256738E-02  7.80472225E+00
  28   28   28     I    53  --   3.23405942E+02  5.25562251E+01 -4.37772270E-01  7.80598798E+00
------------------------------------------------------------------------------------------------
  Sum                            7.01293940E+03  1.23345228E+03  7.82302001E-12  1.64000000E+02
```

The error bar is the root of the sum of the squares of the two changes in each element's mean. It covers the settings and the choice between these two functionals, and not the choice of how to divide space.

| Element | First run (e) | Lighter settings (e) | HSE06 (e) | ± |
| --- | --- | --- | --- | --- |
| Mg | +1.631 | +1.632 | +1.615 | 0.016 |
| Te | +0.885 | +0.886 | +0.918 | 0.032 |
| I | -0.578 | -0.578 | -0.576 | 0.002 |

Hirshfeld's rule divides space otherwise. It shares the density at each point among the atoms in proportion to their free, neutral densities, and usually gives smaller charges. Here it was applied to the smooth valence density of the first run.

```
* Integrated atomic properties
# Integrable properties 1 to 4
# Id   cp   ncp   Name  Z   mult     Volume            Pop             Lap          electrons
  1    1    1      Mg   12  --   1.51441562E+02  1.18088723E+01  1.74975594E+00  1.76222500E+00
  2    2    2      Mg   12  --   1.51145095E+02  1.16641237E+01  1.75062048E+00  1.76389167E+00
  3    3    3      Mg   12  --   1.51242032E+02  1.16968387E+01  1.75022859E+00  1.76410079E+00
  4    4    4      Mg   12  --   1.51102981E+02  1.17544372E+01  1.75002762E+00  1.76303927E+00
  5    5    5      Mg   12  --   1.54531583E+02  1.17510885E+01  1.82660984E+00  1.78997392E+00
  6    6    6      Mg   12  --   1.51640932E+02  1.16671170E+01  1.74872983E+00  1.76156882E+00
  7    7    7      Te   52  --   2.03466320E+02  4.99178764E+01  7.23714964E-01  5.66965497E+00
  8    8    8      Te   52  --   2.03420447E+02  4.99762339E+01  7.23187844E-01  5.66982740E+00
  9    9    9      I    53  --   2.72951419E+02  5.22378176E+01 -8.64579189E-01  7.11778041E+00
  10   10   10     I    53  --   2.71215706E+02  5.20457959E+01 -8.69683960E-01  7.11990873E+00
  11   11   11     I    53  --   3.10039362E+02  5.13030468E+01 -1.54387010E-01  7.06077548E+00
  12   12   12     I    53  --   2.71810357E+02  5.14956269E+01 -8.70830186E-01  7.12043226E+00
  13   13   13     I    53  --   2.93014400E+02  5.79734500E+01 -4.27216398E-01  7.10866562E+00
  14   14   14     I    53  --   2.75845655E+02  5.88887576E+01 -5.05709449E-01  7.09701187E+00
  15   15   15     I    53  --   2.92828948E+02  5.15901984E+01 -4.23065137E-01  7.10772606E+00
  16   16   16     I    53  --   2.94333998E+02  5.16514358E+01 -4.23431205E-01  7.10768654E+00
  17   17   17     I    53  --   2.71854674E+02  5.14442407E+01 -8.70713696E-01  7.12001362E+00
  18   18   18     I    53  --   3.10118947E+02  5.13569152E+01 -1.55190611E-01  7.06033436E+00
  19   19   19     I    53  --   3.11281157E+02  5.13537799E+01 -1.55348590E-01  7.06065188E+00
  20   20   20     I    53  --   2.94199852E+02  5.20824492E+01 -4.22344217E-01  7.10701441E+00
  21   21   21     I    53  --   2.71606675E+02  5.41483234E+01 -8.75005885E-01  7.11688587E+00
  22   22   22     I    53  --   2.77164346E+02  5.40079948E+01 -5.02119537E-01  7.09656758E+00
  23   23   23     I    53  --   3.11310002E+02  5.49984568E+01 -1.57337377E-01  7.05990792E+00
  24   24   24     I    53  --   2.74037202E+02  5.13620790E+01 -8.73000151E-01  7.12014067E+00
  25   25   25     I    53  --   2.74114035E+02  5.13689151E+01 -8.73022421E-01  7.12070915E+00
  26   26   26     I    53  --   2.72825834E+02  5.13517465E+01 -8.66312471E-01  7.11561354E+00
  27   27   27     I    53  --   2.71192570E+02  5.18178506E+01 -8.70021123E-01  7.11851943E+00
  28   28   28     I    53  --   2.73203312E+02  5.17161708E+01 -8.63556488E-01  7.11937263E+00
------------------------------------------------------------------------------------------------
  Sum                            7.01293940E+03  1.22443164E+03  9.38018330E-10  1.64000000E+02
```

critic2 took 11.1 s, reading the grids included, with 16 threads (AMD EPYC).

| Element | Valence | Mean N | Hirshfeld charge (e) | Bader charge (e) |
| --- | --- | --- | --- | --- |
| Mg | 2 | 1.767 | +0.233 | +1.631 |
| Te | 6 | 5.670 | +0.330 | +0.885 |
| I | 7 | 7.103 | -0.103 | -0.578 |

The nominal charges are oxidation states that were assumed with the composition, and not calculated, so they need not be this structure's. Against them the mean Bader charges are Mg +1.63 for +2 (82%), Te +0.88 for +4 (22%) and I -0.58 for -1 (58%).

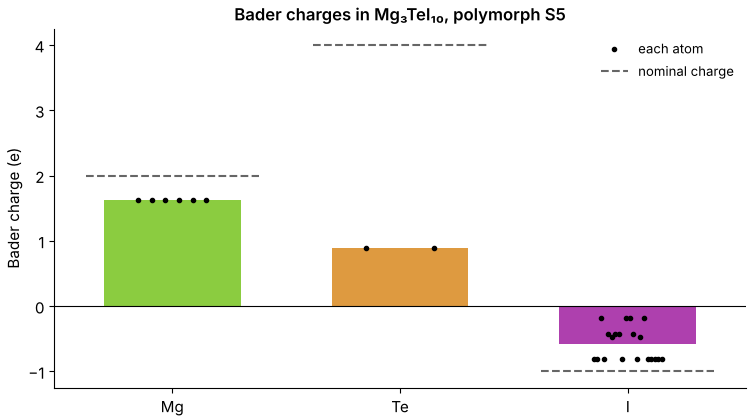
The Bader charge of each atom (dots) and each element's mean (bars), with the assumed nominal charges (dashed).

Neighbours are pairs with no third atom in the sphere that they span, and within 1.2 times either atom's nearest distance, with each distance scaled by the two covalent radii. A contact with under a fifth of the density of the densest one between the same elements is left out, as is one whose line dips twice. Along each pair's straight line the density of all electrons was interpolated, and its least value found. That lies close to the bond critical point of an unbent bond. It is low where closed shells touch, and higher where electrons are shared. Its place divides the distance into two radii.

| Pair | Distance (Å) | In the cell | Least density (e/Å³) | First radius (Å) | Second radius (Å) |
| --- | --- | --- | --- | --- | --- |
| Te1–I15 | 2.766 | 1 | 0.469 | 1.36 | 1.41 |
| Te2–I11 | 2.767 | 1 | 0.469 | 1.36 | 1.41 |
| Te1–I10 | 2.768 | 1 | 0.467 | 1.36 | 1.41 |
| Te2–I3 | 2.768 | 1 | 0.468 | 1.36 | 1.41 |
| Te2–I12 | 2.970 | 1 | 0.337 | 1.43 | 1.54 |
| Te1–I8 | 2.972 | 1 | 0.335 | 1.43 | 1.55 |
| Te1–I7 | 2.973 | 1 | 0.335 | 1.43 | 1.55 |
| Te2–I5 | 2.975 | 1 | 0.334 | 1.43 | 1.55 |
| Te2–I14 | 3.236 | 1 | 0.211 | 1.55 | 1.68 |
| Te1–I14 | 3.237 | 1 | 0.211 | 1.55 | 1.68 |
| Te2–I6 | 3.237 | 1 | 0.211 | 1.55 | 1.68 |
| Te1–I6 | 3.239 | 1 | 0.210 | 1.55 | 1.68 |
| Mg5–I14 | 2.885 | 1 | 0.147 | 1.01 | 1.88 |
| Mg5–I6 | 2.889 | 1 | 0.146 | 1.01 | 1.88 |
| Mg6–I18 | 2.913 | 1 | 0.140 | 1.02 | 1.89 |
| Mg1–I18 | 2.914 | 1 | 0.140 | 1.02 | 1.89 |
| Mg3–I1 | 2.915 | 1 | 0.140 | 1.02 | 1.89 |
| Mg4–I20 | 2.915 | 1 | 0.140 | 1.02 | 1.89 |
| Mg2–I1 | 2.916 | 1 | 0.139 | 1.02 | 1.90 |
| Mg2–I4 | 2.920 | 1 | 0.138 | 1.02 | 1.90 |
| Mg1–I1 | 2.921 | 1 | 0.138 | 1.02 | 1.90 |
| Mg3–I9 | 2.921 | 1 | 0.138 | 1.02 | 1.90 |
| Mg3–I19 | 2.921 | 1 | 0.138 | 1.02 | 1.90 |
| Mg6–I20 | 2.921 | 1 | 0.138 | 1.02 | 1.90 |
| Mg1–I20 | 2.922 | 1 | 0.138 | 1.02 | 1.90 |
| Mg2–I13 | 2.923 | 1 | 0.137 | 1.02 | 1.90 |
| Mg2–I9 | 2.924 | 1 | 0.137 | 1.02 | 1.90 |
| Mg4–I18 | 2.924 | 1 | 0.137 | 1.02 | 1.90 |
| Mg4–I13 | 2.924 | 1 | 0.137 | 1.02 | 1.90 |
| Mg2–I2 | 2.925 | 1 | 0.137 | 1.02 | 1.90 |
| Mg4–I19 | 2.925 | 1 | 0.137 | 1.02 | 1.90 |
| Mg4–I2 | 2.926 | 1 | 0.137 | 1.02 | 1.90 |
| Mg6–I19 | 2.927 | 1 | 0.136 | 1.02 | 1.90 |
| Mg1–I2 | 2.929 | 1 | 0.136 | 1.03 | 1.90 |
| Mg3–I4 | 2.929 | 1 | 0.136 | 1.03 | 1.90 |
| Mg6–I16 | 2.930 | 1 | 0.136 | 1.03 | 1.90 |
| Mg1–I13 | 2.931 | 1 | 0.135 | 1.03 | 1.91 |
| Mg3–I16 | 2.931 | 1 | 0.135 | 1.03 | 1.91 |
| Mg6–I17 | 2.931 | 1 | 0.135 | 1.03 | 1.91 |
| Mg3–I17 | 2.934 | 1 | 0.134 | 1.03 | 1.91 |
| Mg4–I17 | 2.937 | 1 | 0.133 | 1.03 | 1.91 |
| Mg5–I5 | 2.937 | 1 | 0.134 | 1.03 | 1.91 |
| Mg5–I8 | 2.938 | 1 | 0.134 | 1.03 | 1.91 |
| Mg2–I16 | 2.939 | 1 | 0.133 | 1.03 | 1.91 |
| Mg5–I7 | 2.939 | 1 | 0.133 | 1.03 | 1.91 |
| Mg5–I12 | 2.940 | 1 | 0.133 | 1.03 | 1.91 |
| Mg1–I4 | 2.943 | 1 | 0.132 | 1.03 | 1.91 |
| Mg6–I9 | 2.944 | 1 | 0.131 | 1.03 | 1.91 |

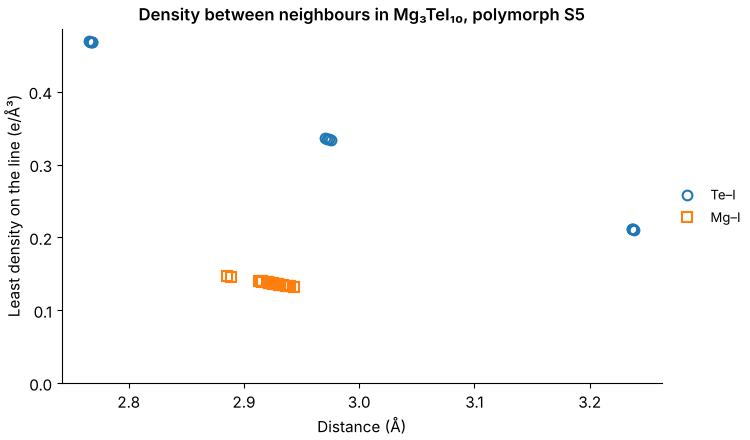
The least electron density on the straight line between each pair of neighbours, against their distance.

This is the density in e/Å³ along the densest contact of each pair of elements, against the share of the way from the first atom to the second.

| Share | Te–I, 2.77 Å | Mg–I, 2.89 Å |
| --- | --- | --- |
| 0.15 | 22.9 | 5.61 |
| 0.20 | 8.03 | 1.5 |
| 0.25 | 2.7 | 0.446 |
| 0.30 | 1.2 | 0.191 |
| 0.35 | 0.734 | 0.147 |
| 0.40 | 0.556 | 0.165 |
| 0.45 | 0.483 | 0.209 |
| 0.50 | 0.471 | 0.279 |
| 0.55 | 0.509 | 0.381 |
| 0.60 | 0.605 | 0.53 |
| 0.65 | 0.79 | 0.75 |
| 0.70 | 1.2 | 1.13 |
| 0.75 | 2.52 | 2.15 |
| 0.80 | 7.59 | 6.19 |
| 0.85 | 23.5 | 20.7 |

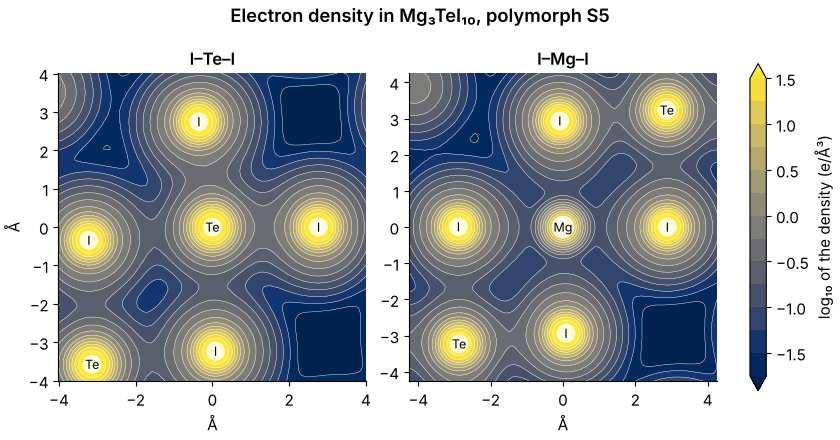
The density of all electrons in planes through I–Te–I and I–Mg–I, with contours a quarter of a decade apart. Atoms within 0.35 Å of a plane are labelled.

The electron localisation function, ELF, is near 1 where electrons pair, 0.5 in a uniform gas, and near 0 between closed shells. It was found from the smooth valence orbitals on a grid of 48×70×84 points, so it is only qualitative near a nucleus, and means nothing inside the cores. These are its values along the same lines.

| Share | Te–I | Mg–I |
| --- | --- | --- |
| 0.25 | 0.82 | 0.28 |
| 0.30 | 0.82 | 0.52 |
| 0.35 | 0.80 | 0.69 |
| 0.40 | 0.77 | 0.79 |
| 0.45 | 0.73 | 0.84 |
| 0.50 | 0.71 | 0.87 |
| 0.55 | 0.72 | 0.89 |
| 0.60 | 0.74 | 0.90 |
| 0.65 | 0.74 | 0.90 |
| 0.70 | 0.72 | 0.89 |
| 0.75 | 0.68 | 0.86 |

| Pair | Mean ELF where the density is least |
| --- | --- |
| Te–I | 0.56 |
| Mg–I | 0.67 |

Only the outer shell of Mg counts in this ELF, which raises it beside that element even where a bond is ionic. A high value there doesn't show covalent bonding.

Its maxima above 0.6 that lie over 0.45 Å from every nucleus mark bonding pairs, lone pairs, or the closed outer shell of an anion or a cation. One this close to a heavy atom can lie inside its core. In a void with almost no density the function is unreliable. Those over 0.5 Å beyond the nearest atom's covalent radius aren't listed. This is the highest beside each site.

| Nearest site | ELF | Fractional position | Distance (Å) | Next nearest | Its distance (Å) |
| --- | --- | --- | --- | --- | --- |
| I3 | 0.92 | 0.771 0.971 0.417 | 0.99 | Te2 | 3.07 |
| I11 | 0.92 | 0.167 0.943 0.262 | 0.95 | Te2 | 3.03 |
| I10 | 0.92 | 0.333 0.057 0.417 | 0.95 | Te1 | 3.03 |
| I15 | 0.92 | 0.708 0.029 0.262 | 0.95 | Te1 | 3.02 |
| I12 | 0.92 | 0.500 0.614 0.167 | 0.96 | Te2 | 3.23 |
| I8 | 0.92 | 0.354 0.314 0.167 | 0.94 | Te1 | 3.20 |
| I7 | 0.92 | 0.042 0.243 0.452 | 0.98 | I3 | 3.33 |
| I5 | 0.92 | 0.312 0.800 0.440 | 0.99 | Te2 | 3.23 |
| Te1 | 0.92 | 0.646 0.343 0.357 | 0.76 | I6 | 2.53 |
| Te2 | 0.92 | 0.812 0.671 0.357 | 0.70 | I6 | 2.58 |
| I1 | 0.91 | 0.583 0.257 0.024 | 0.93 | Mg1 | 3.38 |
| I18 | 0.91 | 0.000 0.557 0.643 | 1.05 | I7 | 3.43 |
| I20 | 0.91 | 0.750 0.614 0.024 | 0.92 | Mg1 | 3.39 |
| I2 | 0.91 | 0.396 0.357 0.643 | 1.03 | I6 | 3.40 |
| I4 | 0.91 | 0.812 0.157 0.643 | 1.04 | I3 | 3.36 |
| I19 | 0.91 | 0.583 0.757 0.643 | 1.05 | I6 | 3.38 |
| I9 | 0.91 | 0.208 0.957 0.643 | 1.05 | I5 | 3.41 |
| I13 | 0.91 | 0.146 0.414 0.024 | 0.92 | Mg2 | 3.40 |
| I17 | 0.91 | 0.375 0.843 0.036 | 1.04 | I15 | 3.37 |
| I16 | 0.91 | 0.979 0.043 0.036 | 1.05 | I11 | 3.40 |
| I14 | 0.91 | 0.854 0.457 0.143 | 0.98 | I1 | 3.45 |
| I6 | 0.91 | 0.646 0.543 0.536 | 0.96 | I18 | 3.45 |

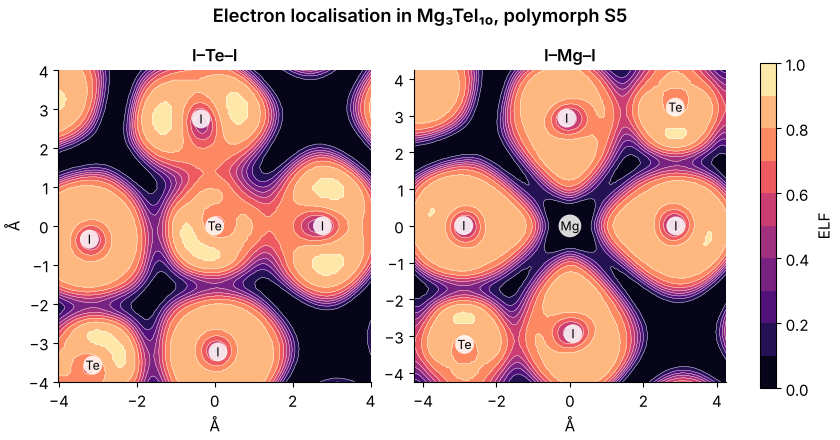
The electron localisation function of the valence electrons in planes through I–Te–I and I–Mg–I. Atoms within 0.35 Å of a plane are labelled, and values inside their cores mean nothing. Any specks or ragged edges where the density is low are numerical noise.

VASP averages an electron's electrostatic energy in the smooth density over a small sphere round each nucleus. Between atoms of one element, a lower energy tends to bind the core electrons more tightly. It isn't a core level, which also feels exchange and correlation, and the true shape of the atom's own shells inside its sphere. So calculated core levels can split by more or less. These are VASP's values in eV, with the atoms in order of atomic number.

```
 average (electrostatic) potential at core
       1 -42.4548       2 -42.4542       3 -42.4608       4 -42.4512       5 -42.2481
       6 -42.4746       7 -98.3984       8 -98.3949       9 -97.4638      10 -97.4651
      11 -97.6425      12 -97.4825      13 -97.4301      14 -97.6387      15 -97.4359
      16 -97.4366      17 -97.4864      18 -97.6445      19 -97.6431      20 -97.4369
      21 -97.4760      22 -97.6373      23 -97.6495      24 -97.4985      25 -97.4903
      26 -97.4572      27 -97.4807      28 -97.4458
```

| Site | Energy at the core (eV) | Below the element's mean (eV) | Madelung potential of the Bader charges (V) | Of the nominal charges (V) |
| --- | --- | --- | --- | --- |
| Mg1 | -42.455 | +0.03 | -9.36 | -12.78 |
| Mg2 | -42.454 | +0.03 | -9.45 | -13.27 |
| Mg3 | -42.461 | +0.04 | -9.49 | -13.48 |
| Mg4 | -42.451 | +0.03 | -9.37 | -12.89 |
| Mg5 | -42.248 | -0.18 | -10.32 | -11.02 |
| Mg6 | -42.475 | +0.05 | -9.42 | -13.15 |
| Te1 | -98.398 | 0.00 | -6.51 | -22.99 |
| Te2 | -98.395 | 0.00 | -6.51 | -22.99 |
| I1 | -97.464 | -0.05 | +8.32 | +8.90 |
| I2 | -97.465 | -0.05 | +8.27 | +8.76 |
| I3 | -97.642 | +0.13 | -0.29 | +6.46 |
| I4 | -97.483 | -0.03 | +8.13 | +8.14 |
| I5 | -97.430 | -0.09 | +2.91 | +9.08 |
| I6 | -97.639 | +0.12 | +3.90 | +12.22 |
| I7 | -97.436 | -0.08 | +2.91 | +9.10 |
| I8 | -97.437 | -0.08 | +2.91 | +9.08 |
| I9 | -97.486 | -0.03 | +8.12 | +8.08 |
| I10 | -97.644 | +0.13 | -0.28 | +6.47 |
| I11 | -97.643 | +0.13 | -0.27 | +6.46 |
| I12 | -97.437 | -0.08 | +2.90 | +9.09 |
| I13 | -97.476 | -0.04 | +8.33 | +8.95 |
| I14 | -97.637 | +0.12 | +3.90 | +12.21 |
| I15 | -97.650 | +0.13 | -0.28 | +6.46 |
| I16 | -97.499 | -0.02 | +8.09 | +7.92 |
| I17 | -97.490 | -0.03 | +8.10 | +8.01 |
| I18 | -97.457 | -0.06 | +8.39 | +9.30 |
| I19 | -97.481 | -0.04 | +8.26 | +8.63 |
| I20 | -97.446 | -0.07 | +8.33 | +9.05 |

The Madelung potentials are Ewald sums over point charges at the other nuclei. A higher one binds electrons more tightly, but it leaves out the atom's own charge and the shapes of its neighbours, so it need not follow small shifts. Their energy, E = ½ Σ qV, is -3.23 eV per atom with the Bader charges and -9.10 with the nominal ones.

## Thermal expansion and heat capacity of polymorph S5

The phonons here are calculated in the learned interatomic potential that was used for the structure search.

A harmonic crystal doesn't expand. A real one does because its frequencies change with strain, so that straining it can lower the phonons' free energy at the cost of some elastic energy. Two routes are taken. The first expands to first order about the static structure, which gives every direction. The second finds the least of the free energy over several volumes, which also gives the bulk modulus against temperature, but it keeps the static shape of the cell at each volume. Neither includes the change of frequency that the phonons' own amplitudes bring.

### Polymorph S5

The structure (P1, 28 atoms) was taken from DFT and relaxed again in the learned potential, since phonons need a structure at rest in the forces that are used. Its volume went from 37.115 to 36.075 Å³ per atom, a change of −2.8%, and the furthest that an atom moved within the cell was 0.036 Å. The conventional cell is then a = 7.166, b = 10.955 and c = 13.825 Å, with α = 96.5°, β = 94.9° and γ = 109.1°.

The force constants come from moving each of the 28 atoms of the primitive cell by ±0.02 Å along three axes, in a supercell of 168 atoms whose shortest repeat is 19.0 Å. On a mesh of 12×8×6 wave vectors, which avoids Γ, the frequencies reach 8.34 THz and average 3.15 THz. As interpolated, the lowest is imaginary, at 0.09i THz, and the 0.02% of the modes that are imaginary or under 0.1 THz are left out of every sum.

The softest interpolated modes were calculated again in supercells that hold their wave vectors, which are given in the conventional cell's reciprocal axes.

| q | Atoms in the supercell | Lowest mode as interpolated (THz) | Calculated directly (THz) |
| --- | --- | --- | --- |
| (0, 0, 1/2) | 56 | 0.19i | 0.33 |

The mesh's modes are spread as follows, per atom of the crystal. Each mode is divided among the elements by their shares of its kinetic energy.

| Frequency (THz) | All | Mg | Te | I |
| --- | --- | --- | --- | --- |
| 0.00 to 0.28 | 0.0046 | 0.0002 | 0.0004 | 0.0039 |
| 0.28 to 0.56 | 0.0264 | 0.0011 | 0.0030 | 0.0224 |
| 0.56 to 0.83 | 0.0753 | 0.0027 | 0.0085 | 0.0641 |
| 0.83 to 1.11 | 0.1575 | 0.0049 | 0.0114 | 0.1412 |
| 1.11 to 1.39 | 0.1973 | 0.0054 | 0.0112 | 0.1806 |
| 1.39 to 1.67 | 0.2402 | 0.0080 | 0.0151 | 0.2171 |
| 1.67 to 1.95 | 0.2045 | 0.0119 | 0.0042 | 0.1884 |
| 1.95 to 2.22 | 0.3833 | 0.0086 | 0.0117 | 0.3630 |
| 2.22 to 2.50 | 0.2798 | 0.0072 | 0.0078 | 0.2648 |
| 2.50 to 2.78 | 0.1172 | 0.0038 | 0.0060 | 0.1074 |
| 2.78 to 3.06 | 0.2066 | 0.0045 | 0.0108 | 0.1912 |
| 3.06 to 3.33 | 0.1786 | 0.0005 | 0.0002 | 0.1779 |
| 3.33 to 3.61 | 0.0785 | 0.0020 | 0.0038 | 0.0728 |
| 3.61 to 3.89 | 0.0227 | 0.0047 | 0.0096 | 0.0085 |
| 3.89 to 4.17 | 0.0164 | 0.0023 | 0.0086 | 0.0055 |
| 4.17 to 4.45 | 0.0119 | 0.0009 | 0.0070 | 0.0039 |
| 4.45 to 4.72 | 0.0074 | 0.0009 | 0.0042 | 0.0023 |
| 4.72 to 5.00 | 0.0206 | 0.0005 | 0.0103 | 0.0099 |
| 5.00 to 5.28 | 0.1792 | 0.0948 | 0.0359 | 0.0485 |
| 5.28 to 5.56 | 0.1448 | 0.0945 | 0.0223 | 0.0280 |
| 5.56 to 5.84 | 0.0505 | 0.0353 | 0.0070 | 0.0082 |
| 5.84 to 6.11 | 0.0864 | 0.0735 | 0.0042 | 0.0087 |
| 6.11 to 6.39 | 0.0590 | 0.0460 | 0.0065 | 0.0064 |
| 6.39 to 6.67 | 0.0222 | 0.0198 | 0.0004 | 0.0020 |
| 6.67 to 6.95 | 0.0280 | 0.0256 | 0.0003 | 0.0021 |
| 6.95 to 7.23 | 0.0637 | 0.0556 | 0.0031 | 0.0051 |
| 7.23 to 7.50 | 0.0604 | 0.0559 | 0.0005 | 0.0040 |
| 7.50 to 7.78 | 0.0556 | 0.0521 | 0.0002 | 0.0032 |
| 7.78 to 8.06 | 0.0160 | 0.0149 | 0.0001 | 0.0010 |
| 8.06 to 8.34 | 0.0052 | 0.0047 | 0.0000 | 0.0005 |

#### Heat capacity and entropy

With x = hν/kT, a mode adds k·x²eˣ/(eˣ − 1)² to the heat capacity, k[x/(eˣ − 1) − ln(1 − e⁻ˣ)] to the entropy, and hν/2 + kT ln(1 − e⁻ˣ) to the free energy. These are averaged over the mesh, and given per atom. The mean square frequency is 13.70 THz², which corresponds to a Debye temperature of (h/k)·√(5⟨ν²⟩/3) = 229 K.

| T (K) | Free energy (meV) | Energy (meV) | Entropy (k) | Cv (k) | Cv (J/(g K)) |
| --- | --- | --- | --- | --- | --- |
| 0 | 19.57 | 19.57 | 0.0000 | 0.0000 | 0.0000 |
| 30 | 19.11 | 20.54 | 0.5539 | 1.0051 | 0.0796 |
| 40 | 18.49 | 21.58 | 0.8958 | 1.3732 | 0.1088 |
| 50 | 17.57 | 22.89 | 1.2341 | 1.6585 | 0.1314 |
| 75 | 14.06 | 27.02 | 2.0064 | 2.1390 | 0.1694 |
| 100 | 9.01 | 31.96 | 2.6637 | 2.4195 | 0.1916 |
| 125 | 2.65 | 37.37 | 3.2234 | 2.5897 | 0.2051 |
| 150 | −4.83 | 43.08 | 3.7058 | 2.6976 | 0.2137 |
| 200 | −22.57 | 54.99 | 4.5006 | 2.8186 | 0.2233 |
| 250 | −43.38 | 67.28 | 5.1368 | 2.8801 | 0.2281 |
| 300 | −66.69 | 79.77 | 5.6653 | 2.9151 | 0.2309 |
| 350 | −92.09 | 92.38 | 6.1164 | 2.9367 | 0.2326 |
| 400 | −119.31 | 105.07 | 6.5095 | 2.9511 | 0.2338 |
| 450 | −148.12 | 117.81 | 6.8577 | 2.9610 | 0.2345 |
| 500 | −178.35 | 130.58 | 7.1701 | 2.9682 | 0.2351 |
| 600 | −242.55 | 156.20 | 7.7121 | 2.9776 | 0.2359 |
| 700 | −311.03 | 181.89 | 8.1716 | 2.9833 | 0.2363 |
| 800 | −383.21 | 207.61 | 8.5702 | 2.9870 | 0.2366 |
| 900 | −458.61 | 233.36 | 8.9222 | 2.9896 | 0.2368 |
| 1000 | −536.87 | 259.13 | 9.2373 | 2.9914 | 0.2369 |

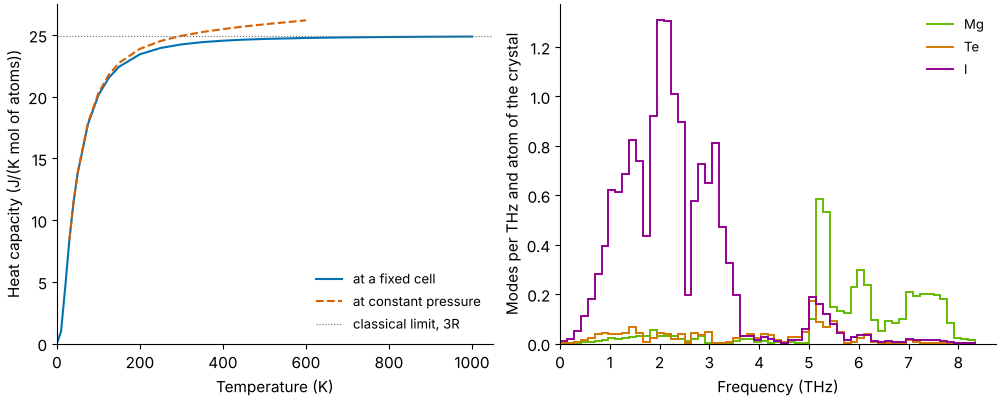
The lattice's heat capacity in S5 (left), and the density of the phonons from which it comes, divided among the elements by their shares of each mode's kinetic energy (right). The curve at constant pressure ends before the strain from warming passes 1.7% in the mean or 3% in one direction.

#### Stiffness

The cell was strained by ±0.6% in each of the six Voigt directions, with shears as engineering strains, and its atoms were relaxed each time. x, y and z are the Cartesian axes in which the conventional cell's unit vectors are a = (1.000, 0.000, 0.000), b = (−0.327, 0.945, 0.000), c = (−0.086, −0.150, 0.985). Stresses are in GPa, and positive in tension.

| Strain | xx | yy | zz | yz | xz | xy | Energy (meV/atom) | Largest shift (Å) |
| --- | --- | --- | --- | --- | --- | --- | --- | --- |
| +xx | 0.242 | 0.072 | 0.034 | 0.000 | 0.001 | 0.000 | 0.165 | 0.013 |
| −xx | −0.253 | −0.076 | −0.036 | 0.000 | −0.001 | 0.000 | 0.170 | 0.014 |
| +yy | 0.073 | 0.230 | 0.036 | 0.000 | −0.001 | 0.000 | 0.158 | 0.013 |
| −yy | −0.075 | −0.245 | −0.039 | 0.000 | 0.001 | 0.000 | 0.165 | 0.012 |
| +zz | 0.033 | 0.035 | 0.131 | 0.000 | 0.000 | 0.000 | 0.091 | 0.009 |
| −zz | −0.038 | −0.040 | −0.144 | 0.000 | 0.000 | 0.000 | 0.097 | 0.008 |
| +yz | 0.000 | 0.000 | −0.002 | 0.032 | 0.000 | 0.000 | 0.023 | 0.009 |
| −yz | −0.001 | 0.000 | −0.002 | −0.032 | 0.000 | 0.000 | 0.023 | 0.009 |
| +xz | 0.001 | −0.001 | −0.002 | 0.000 | 0.031 | 0.000 | 0.022 | 0.010 |
| −xz | −0.001 | 0.000 | −0.002 | 0.000 | −0.031 | 0.000 | 0.022 | 0.011 |
| +xy | −0.002 | −0.001 | 0.000 | 0.000 | 0.000 | 0.087 | 0.059 | 0.011 |
| −xy | −0.002 | −0.001 | 0.000 | 0.000 | 0.000 | −0.087 | 0.059 | 0.011 |

Each column of the stiffness is the difference between two such stresses over 0.012. So C₁₁ = (0.242 − (−0.253))/0.012 = 41.2 GPa. Making the matrix symmetric and giving it the relaxed structure's symmetry changes no entry by more than 0.1 GPa.

| C (GPa) | xx | yy | zz | yz | xz | xy |
| --- | --- | --- | --- | --- | --- | --- |
| xx | 41.2 | 12.3 | 5.9 | 0.0 | 0.2 | 0.0 |
| yy | 12.3 | 39.6 | 6.3 | 0.0 | −0.1 | 0.0 |
| zz | 5.9 | 6.3 | 22.9 | 0.0 | 0.0 | 0.0 |
| yz | 0.0 | 0.0 | 0.0 | 5.4 | 0.0 | 0.0 |
| xz | 0.2 | −0.1 | 0.0 | 0.0 | 5.2 | 0.0 |
| xy | 0.0 | 0.0 | 0.0 | 0.0 | 0.0 | 14.4 |

Its least eigenvalue is 5.1 GPa, so it resists every strain. Its inverse is the compliance S, and one over the sum of S's upper left nine entries is the static bulk modulus under even pressure, 15.3 GPa.

#### Grüneisen parameters

The force constants were calculated again in each of the twelve strained cells. A mode with eigenvector e and angular frequency ω then has γᵢ = −⟨e|∂D/∂εᵢ|e⟩/(2ω²) = −∂ln ω/∂εᵢ, where D is the dynamical matrix, and its volume parameter is the mean of γ along x, y and z. The optical modes at Γ are these. Modes within 0.005 THz share their mean. No separate long-range electric term is added to the phonons, so the splitting of longitudinal from transverse optical modes is missing at Γ and rough near it.

| Mode | THz | Mostly | γ xx | γ yy | γ zz | γ volume |
| --- | --- | --- | --- | --- | --- | --- |
| 4 | 0.50 | I 86% | 1.48 | 3.23 | 9.07 | 4.59 |
| 5 | 0.52 | I 86% | 3.21 | 1.32 | 8.77 | 4.43 |
| 6 | 0.97 | I 90% | 2.16 | 1.83 | 4.47 | 2.82 |
| 7 | 1.09 | I 91% | 2.46 | 2.41 | 6.93 | 3.93 |
| 8 | 1.10 | I 85% | 2.96 | 2.42 | 2.54 | 2.64 |
| 9 | 1.10 | I 93% | 2.96 | 2.42 | 2.54 | 2.64 |
| 10 | 1.25 | I 98% | 1.90 | 1.69 | 1.54 | 1.71 |
| 11 | 1.29 | I 97% | 2.22 | 1.59 | 0.81 | 1.54 |
| 12 | 1.31 | I 95% | 3.87 | 2.92 | 1.19 | 2.66 |
| 13 | 1.32 | I 95% | 2.38 | 1.81 | 0.85 | 1.68 |
| 14 | 1.41 | I 90% | 0.76 | 1.78 | 1.56 | 1.37 |
| 15 | 1.43 | I 91% | 0.69 | 1.97 | 1.73 | 1.46 |
| 16 | 1.55 | I 86% | 1.06 | 1.86 | 1.59 | 1.51 |
| 17 | 1.58 | I 81% | 1.34 | 2.23 | 1.16 | 1.58 |
| 18 | 1.59 | I 87% | 1.13 | 1.95 | 0.78 | 1.28 |
| 19 | 1.66 | I 96% | 2.06 | 2.97 | 0.97 | 2.00 |
| 20 | 1.84 | I 96% | 1.39 | 0.25 | 0.67 | 0.77 |
| 21 | 1.87 | I 95% | 1.15 | 0.33 | 0.45 | 0.64 |
| 22 | 1.89 | I 94% | 2.00 | 1.08 | 0.38 | 1.15 |
| 23 | 1.90 | I 94% | 2.00 | 1.08 | 0.38 | 1.15 |
| 24 | 1.92 | I 91% | 1.64 | 0.52 | 0.49 | 0.88 |
| 25 | 1.93 | I 92% | 1.33 | 0.50 | 0.64 | 0.82 |
| 26 | 1.95 | I 97% | 0.79 | 0.87 | 0.93 | 0.86 |
| 27 | 1.95 | I 98% | 0.79 | 0.87 | 0.93 | 0.86 |
| 28 | 1.98 | I 82% | 0.02 | 0.70 | 0.94 | 0.55 |
| 29 | 2.04 | I 90% | 0.58 | 1.14 | 0.65 | 0.79 |
| 30 | 2.04 | I 92% | 0.58 | 1.14 | 0.65 | 0.79 |
| 31 | 2.07 | I 96% | 1.00 | 2.06 | 0.39 | 1.15 |
| 32 | 2.17 | I 98% | 1.64 | 1.02 | 0.76 | 1.14 |
| 33 | 2.22 | I 89% | 0.86 | 1.28 | 0.38 | 0.84 |
| 34 | 2.25 | I 96% | 1.32 | 2.32 | 0.78 | 1.47 |
| 35 | 2.26 | I 96% | 1.14 | 2.44 | 0.91 | 1.49 |
| 36 | 2.29 | I 93% | 1.22 | 1.59 | 0.91 | 1.24 |
| 37 | 2.29 | I 96% | 1.21 | 2.30 | 1.12 | 1.55 |
| 38 | 2.32 | I 93% | 0.99 | 0.66 | 0.83 | 0.83 |
| 39 | 2.33 | I 95% | 1.63 | 0.61 | 1.18 | 1.14 |
| 40 | 2.36 | I 94% | 1.24 | 0.63 | 0.96 | 0.95 |
| 41 | 2.41 | I 91% | 1.31 | 0.51 | 0.52 | 0.78 |
| 42 | 2.42 | I 97% | 1.31 | 0.51 | 0.52 | 0.78 |
| 43 | 2.42 | I 94% | 0.83 | 0.91 | 0.45 | 0.73 |
| 44 | 2.43 | I 97% | 1.48 | 0.35 | 0.50 | 0.78 |
| 45 | 2.46 | I 95% | 1.45 | 1.21 | 0.89 | 1.18 |
| 46 | 2.65 | I 78% | 0.69 | 1.25 | 0.69 | 0.88 |
| 47 | 2.69 | I 94% | 0.41 | 1.51 | 0.48 | 0.80 |
| 48 | 2.70 | I 94% | 0.43 | 1.51 | 0.60 | 0.85 |
| 49 | 2.80 | I 94% | 0.64 | 0.60 | 0.42 | 0.56 |
| 50 | 2.81 | I 94% | 0.64 | 0.63 | 0.46 | 0.57 |
| 51 | 2.91 | I 82% | 0.65 | 1.54 | 0.82 | 1.00 |
| 52 | 2.94 | I 88% | 0.74 | 1.24 | 0.86 | 0.95 |
| 53 | 2.98 | I 98% | 0.75 | 0.68 | 0.68 | 0.70 |
| 54 | 3.13 | I 100% | 0.69 | 1.04 | 0.49 | 0.74 |
| 55 | 3.14 | I 100% | 0.63 | 1.04 | 0.59 | 0.75 |
| 56 | 3.16 | I 99% | 1.27 | 0.83 | 0.48 | 0.86 |
| 57 | 3.17 | I 99% | 1.46 | 0.76 | 0.48 | 0.90 |
| 58 | 3.30 | I 100% | 0.73 | 0.71 | 0.82 | 0.76 |
| 59 | 3.41 | I 99% | 1.09 | 0.09 | 0.34 | 0.51 |
| 60 | 3.49 | I 98% | 1.18 | 0.39 | 0.51 | 0.69 |
| 61 | 3.55 | I 43% | 1.70 | 2.11 | 0.53 | 1.45 |
| 62 | 4.28 | Te 66% | 0.91 | 0.07 | 0.26 | 0.41 |
| 63 | 4.90 | I 58% | −0.02 | 0.28 | 0.29 | 0.18 |
| 64 | 5.03 | Te 51% | 0.14 | 0.45 | 0.30 | 0.30 |
| 65 | 5.14 | Mg 86% | 3.34 | 1.42 | 0.52 | 1.76 |
| 66 | 5.17 | Mg 87% | 2.73 | 1.77 | 0.56 | 1.69 |
| 67 | 5.20 | Mg 89% | 1.30 | 2.67 | 0.56 | 1.51 |
| 68 | 5.27 | Mg 88% | 0.73 | 3.32 | 0.59 | 1.55 |
| 69 | 5.30 | Mg 90% | 2.60 | 0.66 | 0.71 | 1.33 |
| 70 | 5.35 | Te 46% | 0.58 | 0.57 | 0.30 | 0.48 |
| 71 | 5.38 | Mg 85% | 0.37 | 2.92 | 0.77 | 1.35 |
| 72 | 5.50 | Te 55% | 0.12 | 0.34 | 0.30 | 0.25 |
| 73 | 5.86 | Mg 91% | 0.81 | 1.97 | 0.53 | 1.10 |
| 74 | 5.90 | Mg 91% | 0.88 | 1.79 | 0.58 | 1.08 |
| 75 | 5.91 | Mg 90% | 0.47 | 2.48 | 0.58 | 1.18 |
| 76 | 6.11 | Mg 90% | 3.52 | −0.59 | 0.36 | 1.10 |
| 77 | 6.18 | Mg 90% | 3.44 | −0.65 | 0.47 | 1.09 |
| 78 | 6.20 | Mg 65% | 0.66 | 1.08 | 0.23 | 0.65 |
| 79 | 7.04 | Mg 79% | 1.19 | −0.01 | 0.35 | 0.51 |
| 80 | 7.10 | Mg 94% | 0.98 | 1.02 | 0.28 | 0.76 |
| 81 | 7.11 | Mg 95% | 0.95 | 1.07 | 0.31 | 0.77 |
| 82 | 7.19 | Mg 94% | 0.41 | 1.49 | 0.35 | 0.75 |
| 83 | 7.22 | Mg 94% | 0.41 | 1.44 | 0.38 | 0.74 |
| 84 | 8.36 | Mg 90% | 1.16 | 1.16 | −0.02 | 0.77 |

Over the whole mesh, with the branches numbered by frequency at each wave vector:

| Branch | Range (THz) | Mean γ | Its standard deviation | Heat capacity at 300 K (k) | Mostly |
| --- | --- | --- | --- | --- | --- |
| 1 | 0.09i to 0.84 | 3.50 | 1.43 | 0.978 | I 84% |
| 2 | 0.13 to 0.88 | 3.34 | 1.43 | 0.999 | I 84% |
| 3 | 0.22 to 1.00 | 3.00 | 0.58 | 0.999 | I 87% |
| 4 | 0.45 to 1.03 | 2.77 | 0.56 | 0.998 | I 87% |
| 5 | 0.50 to 1.05 | 2.76 | 0.55 | 0.998 | I 89% |
| 6 | 0.80 to 1.13 | 2.68 | 0.58 | 0.998 | I 90% |
| 7 | 0.92 to 1.16 | 2.39 | 0.61 | 0.998 | I 91% |
| 8 | 0.99 to 1.21 | 2.08 | 0.44 | 0.997 | I 91% |
| 9 | 1.03 to 1.24 | 1.93 | 0.32 | 0.997 | I 92% |
| 10 | 1.12 to 1.30 | 1.78 | 0.26 | 0.997 | I 92% |
| 11 | 1.22 to 1.36 | 1.70 | 0.22 | 0.997 | I 91% |
| 12 | 1.25 to 1.41 | 1.75 | 0.32 | 0.996 | I 91% |
| 13 | 1.31 to 1.44 | 1.66 | 0.32 | 0.996 | I 91% |
| 14 | 1.34 to 1.47 | 1.47 | 0.25 | 0.996 | I 91% |
| 15 | 1.37 to 1.51 | 1.43 | 0.16 | 0.995 | I 90% |
| 16 | 1.44 to 1.55 | 1.42 | 0.18 | 0.995 | I 89% |
| 17 | 1.47 to 1.58 | 1.34 | 0.20 | 0.995 | I 91% |
| 18 | 1.51 to 1.62 | 1.29 | 0.13 | 0.995 | I 92% |
| 19 | 1.54 to 1.69 | 1.40 | 0.18 | 0.995 | I 91% |
| 20 | 1.60 to 1.83 | 1.27 | 0.17 | 0.994 | I 91% |
| 21 | 1.64 to 1.89 | 1.06 | 0.19 | 0.993 | I 92% |
| 22 | 1.67 to 1.91 | 0.93 | 0.23 | 0.993 | I 92% |
| 23 | 1.73 to 1.94 | 0.91 | 0.16 | 0.993 | I 92% |
| 24 | 1.79 to 1.96 | 0.97 | 0.14 | 0.993 | I 93% |
| 25 | 1.82 to 1.97 | 0.95 | 0.11 | 0.992 | I 93% |
| 26 | 1.87 to 2.01 | 0.99 | 0.15 | 0.992 | I 94% |
| 27 | 1.89 to 2.03 | 0.99 | 0.19 | 0.992 | I 94% |
| 28 | 1.92 to 2.05 | 1.00 | 0.16 | 0.991 | I 94% |
| 29 | 1.97 to 2.08 | 1.01 | 0.14 | 0.991 | I 95% |
| 30 | 1.99 to 2.12 | 1.00 | 0.14 | 0.991 | I 94% |
| 31 | 2.05 to 2.14 | 0.98 | 0.13 | 0.991 | I 94% |
| 32 | 2.06 to 2.17 | 0.93 | 0.17 | 0.991 | I 93% |
| 33 | 2.07 to 2.22 | 0.98 | 0.13 | 0.990 | I 95% |
| 34 | 2.09 to 2.25 | 1.01 | 0.18 | 0.990 | I 95% |
| 35 | 2.13 to 2.27 | 1.01 | 0.24 | 0.990 | I 95% |
| 36 | 2.14 to 2.29 | 1.04 | 0.20 | 0.990 | I 95% |
| 37 | 2.16 to 2.31 | 1.09 | 0.20 | 0.989 | I 96% |
| 38 | 2.18 to 2.32 | 1.09 | 0.21 | 0.989 | I 96% |
| 39 | 2.19 to 2.36 | 1.07 | 0.22 | 0.989 | I 95% |
| 40 | 2.25 to 2.41 | 1.06 | 0.20 | 0.988 | I 96% |
| 41 | 2.30 to 2.48 | 1.06 | 0.19 | 0.988 | I 95% |
| 42 | 2.38 to 2.49 | 1.11 | 0.12 | 0.988 | I 93% |
| 43 | 2.39 to 2.51 | 1.14 | 0.10 | 0.987 | I 93% |
| 44 | 2.42 to 2.58 | 1.12 | 0.19 | 0.987 | I 95% |
| 45 | 2.44 to 2.70 | 0.83 | 0.16 | 0.986 | I 95% |
| 46 | 2.56 to 2.76 | 0.83 | 0.10 | 0.985 | I 89% |
| 47 | 2.66 to 2.81 | 0.74 | 0.12 | 0.984 | I 91% |
| 48 | 2.69 to 2.82 | 0.70 | 0.11 | 0.984 | I 93% |
| 49 | 2.77 to 2.88 | 0.68 | 0.13 | 0.983 | I 92% |
| 50 | 2.79 to 2.91 | 0.72 | 0.14 | 0.983 | I 93% |
| 51 | 2.90 to 2.95 | 0.98 | 0.07 | 0.982 | I 88% |
| 52 | 2.94 to 2.98 | 0.82 | 0.07 | 0.981 | I 96% |
| 53 | 2.98 to 3.05 | 0.93 | 0.08 | 0.981 | I 93% |
| 54 | 3.07 to 3.17 | 0.80 | 0.07 | 0.979 | I 100% |
| 55 | 3.11 to 3.19 | 0.77 | 0.07 | 0.979 | I 100% |
| 56 | 3.16 to 3.20 | 0.74 | 0.05 | 0.979 | I 100% |
| 57 | 3.17 to 3.25 | 0.80 | 0.07 | 0.978 | I 100% |
| 58 | 3.21 to 3.30 | 0.84 | 0.08 | 0.978 | I 100% |
| 59 | 3.39 to 3.49 | 0.54 | 0.02 | 0.975 | I 98% |
| 60 | 3.43 to 3.52 | 0.59 | 0.07 | 0.975 | I 98% |
| 61 | 3.57 to 4.02 | 1.16 | 0.20 | 0.970 | Te 43% |
| 62 | 4.07 to 4.86 | 0.54 | 0.18 | 0.960 | Te 58% |
| 63 | 4.90 to 5.12 | 0.45 | 0.46 | 0.948 | I 47% |
| 64 | 5.03 to 5.14 | 0.48 | 0.37 | 0.947 | I 44% |
| 65 | 5.10 to 5.23 | 1.33 | 0.42 | 0.945 | Mg 67% |
| 66 | 5.15 to 5.24 | 1.31 | 0.40 | 0.944 | Mg 68% |
| 67 | 5.20 to 5.27 | 1.24 | 0.36 | 0.943 | Mg 68% |
| 68 | 5.25 to 5.31 | 1.32 | 0.25 | 0.943 | Mg 76% |
| 69 | 5.29 to 5.35 | 1.16 | 0.35 | 0.942 | Mg 68% |
| 70 | 5.32 to 5.41 | 1.29 | 0.26 | 0.941 | Mg 78% |
| 71 | 5.38 to 5.56 | 0.96 | 0.45 | 0.939 | Mg 55% |
| 72 | 5.42 to 5.73 | 0.84 | 0.43 | 0.937 | Mg 48% |
| 73 | 5.54 to 6.05 | 1.12 | 0.27 | 0.932 | Mg 80% |
| 74 | 5.76 to 6.14 | 1.06 | 0.14 | 0.928 | Mg 86% |
| 75 | 5.87 to 6.21 | 0.98 | 0.13 | 0.926 | Mg 83% |
| 76 | 5.93 to 6.32 | 0.94 | 0.13 | 0.923 | Mg 81% |
| 77 | 6.02 to 6.76 | 0.89 | 0.12 | 0.920 | Mg 80% |
| 78 | 6.14 to 6.97 | 0.85 | 0.13 | 0.912 | Mg 87% |
| 79 | 6.68 to 7.19 | 0.68 | 0.17 | 0.902 | Mg 89% |
| 80 | 6.90 to 7.38 | 0.64 | 0.11 | 0.898 | Mg 89% |
| 81 | 7.01 to 7.48 | 0.68 | 0.08 | 0.895 | Mg 91% |
| 82 | 7.18 to 7.58 | 0.68 | 0.06 | 0.890 | Mg 93% |
| 83 | 7.26 to 7.75 | 0.67 | 0.05 | 0.885 | Mg 94% |
| 84 | 7.67 to 8.34 | 0.70 | 0.07 | 0.878 | Mg 93% |

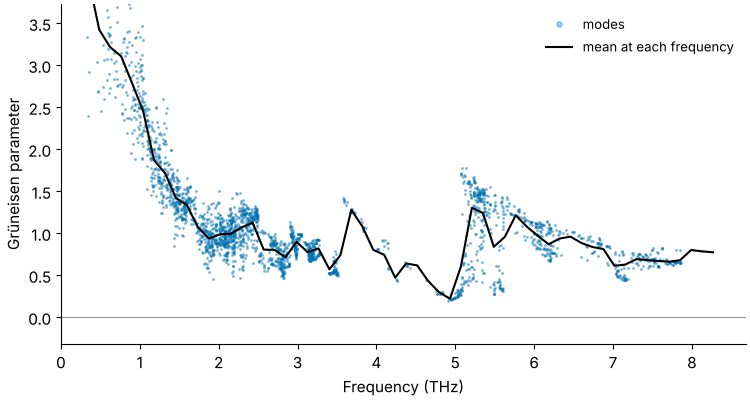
The volume Grüneisen parameters of 2,500 modes of S5 picked at random from the mesh, of which 17 lie outside the plot. A positive one softens as the crystal swells. Modes with a negative one hold 0.0% of the heat capacity at 300 K.

#### Expansion to first order

Warming at a fixed cell builds up a thermal pressure, positive in compression, whose slope with temperature is Σ c·γᵢ/V over the modes, where c is a mode's heat capacity. Letting the cell yield turns that into α = S·Σ c·γ/V. At 300 K, Cv = 2.9151 k per atom and V = 36.075 Å³ per atom, so Cv/V = 1.1156 MPa/K.

| Direction | γ, weighted by heat capacity | Thermal pressure's slope (MPa/K) | α (10⁻⁶/K) |
| --- | --- | --- | --- |
| xx | 1.327 | 1.481 | 23.89 |
| yy | 1.319 | 1.472 | 24.47 |
| zz | 0.943 | 1.052 | 33.17 |
| yz | −0.002 | −0.002 | −0.54 |
| xz | −0.005 | −0.006 | −1.12 |
| xy | 0.000 | 0.000 | 0.00 |

The first three add up to a volume coefficient of 81.5×10⁻⁶/K, and the shears are engineering strains. The tensor's principal values are 23.9, 24.5, 33.2×10⁻⁶/K. Zero-point motion alone swells the static cell by 0.49% in volume. The heat capacity at constant pressure adds T·V·α·C·α, which is 0.0833 k per atom at 300 K.

| T (K) | γ = αBV/Cv | α along a (10⁻⁶/K) | along b | along c | α volume | Volume over the static one (%) | Cp (J/(K mol of atoms)) |
| --- | --- | --- | --- | --- | --- | --- | --- |
| 30 | 1.557 | 9.60 | 9.54 | 19.86 | 39.26 | 0.546 | 8.372 |
| 40 | 1.412 | 12.37 | 12.45 | 23.53 | 48.62 | 0.590 | 11.449 |
| 50 | 1.331 | 14.47 | 14.67 | 25.94 | 55.35 | 0.642 | 13.841 |
| 75 | 1.229 | 18.03 | 18.40 | 29.25 | 65.92 | 0.795 | 17.896 |
| 100 | 1.182 | 20.13 | 20.59 | 30.81 | 71.73 | 0.968 | 20.293 |
| 125 | 1.157 | 21.42 | 21.90 | 31.65 | 75.16 | 1.152 | 21.775 |
| 150 | 1.142 | 22.24 | 22.74 | 32.15 | 77.30 | 1.343 | 22.739 |
| 200 | 1.127 | 23.16 | 23.67 | 32.68 | 79.66 | 1.736 | 23.875 |
| 250 | 1.119 | 23.62 | 24.14 | 32.94 | 80.85 | 2.138 | 24.513 |
| 300 | 1.115 | 23.89 | 24.41 | 33.08 | 81.53 | 2.544 | 24.930 |
| 350 | 1.112 | 24.05 | 24.57 | 33.17 | 81.94 | 2.953 | 25.234 |
| 400 | 1.111 | 24.16 | 24.68 | 33.23 | 82.22 | 3.363 | 25.477 |
| 450 | 1.110 | 24.24 | 24.76 | 33.27 | 82.41 | 3.775 | 25.682 |
| 500 | 1.109 | 24.29 | 24.81 | 33.30 | 82.55 | 4.187 | 25.864 |
| 600 | 1.108 | 24.37 | 24.88 | 33.33 | 82.73 | 5.013 | 26.186 |

Under 30 K the mesh is too coarse for the few modes that count. By 700 K the strain from warming has passed 1.7% in the mean or 3% in one direction, and a theory of first order gives no value.

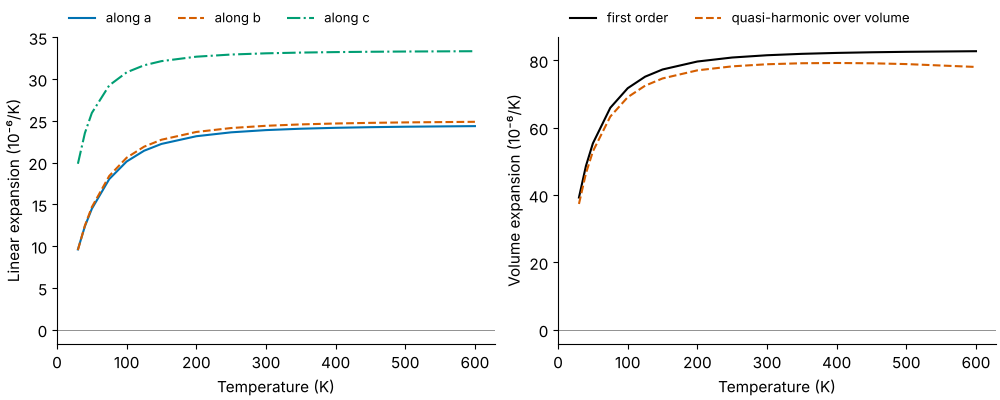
The coefficients of thermal expansion of S5, along the conventional cell's axes to first order (left) and of its volume (right). The first-order curves end before the strain from warming passes 1.7% in the mean or 3% in one direction. The quasi-harmonic curve ends where its least free energy leaves the volumes in the fit, or at 1,000 K.

#### The quasi-harmonic approximation over volume

At each of these volumes the cell's shape and the atoms were relaxed in the static potential, and the phonons were calculated again. Energies are in meV per atom, the static one being measured from the static minimum.

| Change (%) | Volume (Å³/atom) | Static energy | Static pressure (GPa) | Lowest mode (THz) | Mean (THz) | Phonons' free energy at 0 K | 300 K | 600 K | 900 K | In the fit |
| --- | --- | --- | --- | --- | --- | --- | --- | --- | --- | --- |
| −3.5 | 34.813 | 2.37 | 0.636 | 0.13 | 3.260 | 20.23 | −63.56 | −236.42 | −449.47 | yes |
| −2.0 | 35.354 | 0.74 | 0.338 | 0.12 | 3.213 | 19.93 | −64.97 | −239.20 | −453.63 | yes |
| −1.0 | 35.715 | 0.18 | 0.161 | 0.08 | 3.183 | 19.75 | −65.86 | −240.93 | −456.20 | yes |
| 0.0 | 36.075 | 0.00 | 0.000 | 0.08i | 3.155 | 19.57 | −66.69 | −242.54 | −458.60 | yes |
| 1.0 | 36.436 | 0.17 | −0.145 | 0.15i | 3.128 | 19.41 | −67.52 | −244.19 | −461.05 | yes |
| 2.0 | 36.797 | 0.64 | −0.275 | 0.18i | 3.104 | 19.26 | −68.28 | −245.65 | −463.22 | yes |
| 3.5 | 37.338 | 1.86 | −0.444 | 0.22i | 3.071 | 19.05 | −69.42 | −247.90 | −466.59 | yes |
| 5.0 | 37.879 | 3.60 | −0.584 | 0.25i | 3.042 | 18.87 | −70.44 | −249.92 | −469.59 | yes |
| 7.0 | 38.601 | 6.58 | −0.730 | 0.28i | 3.010 | 18.67 | −71.63 | −252.23 | −473.04 | no |
| 9.5 | 39.502 | 11.06 | −0.848 | 0.32i | 2.976 | 18.46 | −72.92 | −254.70 | −476.65 | no |

Modes that are imaginary or under 0.1 THz are left out of the sums, and take their entropy with them. So the fit uses the longest run of volumes round the static one in which a real lowest mode keeps a third of its frequency, the share that is left out changes by under 0.05%, the cell relaxed, and the results lie on smooth curves.

The static energy is fitted by a third-order Birch–Murnaghan curve, which gives the calculated pressures within 0.01 GPa, and the phonons' free energy by a parabola, which misses it at 300 K by at most 0.020 meV per atom. Their sum F is least at the equilibrium volume. There B = V·∂²F/∂V², α = (∂s/∂V)/B with s the entropy, and Cp = Cv + T·V·B·α².

| T (K) | Volume (Å³/atom) | B (GPa) | α volume (10⁻⁶/K) | The same to first order | Cp (J/(K mol of atoms)) |
| --- | --- | --- | --- | --- | --- |
| 0 | 36.2508 | 15.0 | 0.0 | 0.0 | 0.000 |
| 50 | 36.3022 | 14.8 | 53.0 | 55.3 | 13.892 |
| 75 | 36.3551 | 14.7 | 63.3 | 65.9 | 17.937 |
| 100 | 36.4156 | 14.5 | 69.1 | 71.7 | 20.320 |
| 125 | 36.4800 | 14.4 | 72.5 | 75.2 | 21.785 |
| 150 | 36.5475 | 14.3 | 74.6 | 77.3 | 22.731 |
| 200 | 36.6870 | 14.0 | 77.0 | 79.7 | 23.832 |
| 250 | 36.8296 | 13.7 | 78.2 | 80.9 | 24.434 |
| 300 | 36.9745 | 13.4 | 78.9 | 81.5 | 24.813 |
| 350 | 37.1209 | 13.2 | 79.2 | 81.9 | 25.078 |
| 400 | 37.2681 | 13.0 | 79.2 | 82.2 | 25.277 |
| 450 | 37.4160 | 12.7 | 79.1 | 82.4 | 25.435 |
| 500 | 37.5640 | 12.5 | 78.9 | 82.5 | 25.566 |
| 600 | 37.8599 | 12.2 | 78.0 | 82.7 | 25.771 |

By 700 K the least free energy has left the volumes in the fit, and no value is given.

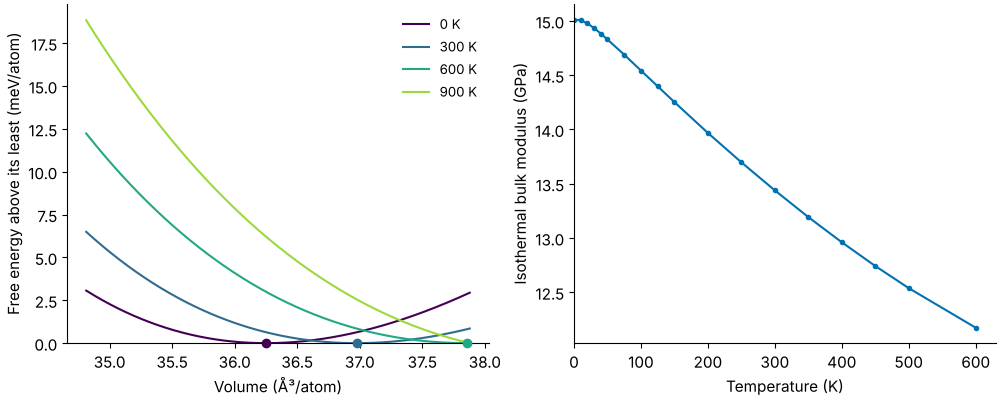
The fitted quasi-harmonic free energy of S5 against volume, each curve measured from its own lowest value, with a dot on each minimum that lies inside the range (left). The bulk modulus is the curvature at the minimum (right).

#### Error bars

The first-order calculation was repeated with a supercell of 84 atoms, a mesh of 10×6×4 and strains of ±1.0%. Its lowest mode is 0.42i THz. At 300 K the two runs give the following.

| Run | α along a (10⁻⁶/K) | along b | along c | α volume | γ = αBV/Cv | Static B (GPa) | Cp (J/(K mol of atoms)) | Entropy (J/(K mol of atoms)) |
| --- | --- | --- | --- | --- | --- | --- | --- | --- |
| Main | 23.89 | 24.41 | 33.08 | 81.53 | 1.12 | 15.26 | 24.93 | 47.10 |
| Repeated | 24.16 | 23.93 | 34.27 | 82.63 | 1.13 | 15.28 | 24.92 | 47.02 |

The fit over volume was repeated without an outer volume.

| Fit | B (GPa) | α volume (10⁻⁶/K) |
| --- | --- | --- |
| All volumes | 13.44 | 78.85 |
| Without the smallest | 13.32 | 79.74 |
| Without the largest | 13.51 | 78.18 |

The potential was tested against r²SCAN+rVV10 in a cell of 28 atoms of S5, at rest and with every atom moved at random by about 0.06 Å along each axis, one way and then the opposite way. The part of the forces that changes sign is harmonic, and the part that keeps its sign is anharmonic.

| Part | DFT's rms force (eV/Å) | The potential's over DFT's, by least squares | Rms miss |
| --- | --- | --- | --- |
| Harmonic | 0.2933 | 0.96 | 5% |
| Anharmonic | 0.0706 | 0.99 | 3% |

Scaling each set of constants to match DFT gives a further row. The expansion goes as the cubic constants over the square of the harmonic ones, γ as their plain ratio, B as the harmonic ones, and the entropy as −1.5R times their logarithm.

| Value | Source | Arithmetic | Change |
| --- | --- | --- | --- |
| Volume expansion, first order (10⁻⁶/K) | supercell, mesh and strain | 82.63 − 81.53 | 1.10 |
| Volume expansion, first order (10⁻⁶/K) | the two theories | 78.85 − 81.53 | −2.68 |
| Volume expansion, first order (10⁻⁶/K) | the potential against DFT | 81.53 × (0.96²/0.99 − 1) | −5.63 |
| Volume expansion, quasi-harmonic over volume (10⁻⁶/K) | the two theories | 81.53 − 78.85 | 2.68 |
| Volume expansion, quasi-harmonic over volume (10⁻⁶/K) | the fit's range | 79.74 − 78.85 | 0.89 |
| Volume expansion, quasi-harmonic over volume (10⁻⁶/K) | the potential against DFT | 78.85 × (0.96²/0.99 − 1) | −5.45 |
| Grüneisen parameter, αBV/Cv | supercell, mesh and strain | 1.13 − 1.12 | 0.01 |
| Grüneisen parameter, αBV/Cv | the two theories | −2.68 × 0.0137, which is BV/Cv in 10⁶ K | −0.04 |
| Grüneisen parameter, αBV/Cv | the potential against DFT | 1.12 × (0.96/0.99 − 1) | −0.03 |
| Cp (J/(K mol of atoms)) | supercell, mesh and strain | 24.92 − 24.93 | −0.01 |
| Cp (J/(K mol of atoms)) | the expansion's bar | 2 × 6.33/81.53 × 0.69, which is Cp − Cv | 0.11 |
| Vibrational entropy (J/(K mol of atoms)) | supercell, mesh and strain | 47.02 − 47.10 | −0.08 |
| Vibrational entropy (J/(K mol of atoms)) | the potential against DFT | 1.5R × ln 0.96 | −0.51 |
| Static bulk modulus (GPa) | supercell, mesh and strain | 15.28 − 15.26 | 0.02 |
| Static bulk modulus (GPa) | the potential against DFT | 15.26 × (1/0.96 − 1) | 0.64 |
| Bulk modulus, quasi-harmonic over volume (GPa) | the fit's range | 13.32 − 13.44 | −0.12 |
| Bulk modulus, quasi-harmonic over volume (GPa) | the potential against DFT | 13.44 × (1/0.96 − 1) | 0.56 |

A value's bar is the root of the sum of the squares of its changes, and at least one in the last place that is printed.

### The polymorph's values

| At 300 K | Value | Error bar | The bar covers |
| --- | --- | --- | --- |
| Volume expansion, first order (10⁻⁶/K) | 81.5 | ±6.3 | supercell, mesh and strain; the two theories; the potential against DFT |
| Volume expansion, quasi-harmonic over volume (10⁻⁶/K) | 78.9 | ±6.1 | the two theories; the fit's range; the potential against DFT |
| Grüneisen parameter, αBV/Cv | 1.12 | ±0.05 | supercell, mesh and strain; the two theories; the potential against DFT |
| Cp (J/(K mol of atoms)) | 24.93 | ±0.11 | supercell, mesh and strain; the expansion's bar |
| Vibrational entropy (J/(K mol of atoms)) | 47.10 | ±0.52 | supercell, mesh and strain; the potential against DFT |
| Static bulk modulus (GPa) | 15.3 | ±0.6 | supercell, mesh and strain; the potential against DFT |
| Bulk modulus, quasi-harmonic over volume (GPa) | 13.4 | ±0.6 | the fit's range; the potential against DFT |
| Cp (J/(g K)) | 0.237 | ±0.001 | supercell, mesh and strain; the expansion's bar |
| Debye temperature of the hot limit, from the mean square frequency (K) | 229 | not calculated | nothing |

The linear expansion of S5 at 300 K, to first order and in 10⁻⁶/K, is:

| Run | Along a | Along b | Along c | Least principal value | Middle | Greatest |
| --- | --- | --- | --- | --- | --- | --- |
| Main | 23.9 | 24.4 | 33.1 | 23.9 | 24.5 | 33.2 |
| Repeated with other settings | 24.2 | 23.9 | 34.3 | 23.8 | 24.2 | 34.6 |

As a test, six supercells were drawn from the harmonic phonons' own distribution of displacements, with zero-point motion. This is the rms force that the harmonic constants miss in them, as a share of the whole, at the first of 100, 300 and 600 K where it passes 40%. A large share need not shift an element's mean frequency much.

| T (K) | All atoms of S5 | Mg | Te | I |
| --- | --- | --- | --- | --- |
| 600 | 45% | 53% | 34% | 43% |

No bar covers anharmonicity beyond the quasi-harmonic level or the functional's error. The test against DFT enters only as overall ratios of the forces in a fixed cell, and strains nothing, so the potential's error can be far over these bars, most of all in the bulk modulus. With the force constants interpolated between the supercell's own wave vectors, S5 has imaginary modes down to 0.19i THz, which are left out of any sum that meets them. At q = (0, 0, 1/2) in the conventional cell's reciprocal axes, interpolation gives 0.19i THz, and a supercell that holds that wave vector gives 0.33 THz. So that mode is an artefact of the interpolation. In S5 45% of the rms force at 600 K isn't harmonic, so its values at that temperature and above are rough. No separate long-range electric term is added to the phonons, so the splitting of longitudinal from transverse optical modes is missing at Γ and rough near it. Values above room temperature assume that the phase survives.

## Inelastic neutron scattering of polymorph S5

The phonons here are calculated in the learned interatomic potential that was used for the structure search.

A neutron that creates a phonon loses that phonon's energy, so the scattering at each momentum transfer Q maps the spectrum. For one mode of angular frequency ω and eigenvector e, the strength is |Σ b·exp(−Q·U·Q/2)·(Q·e)/√m|²·(n + 1)·ħ/(2ω). Σ runs over the primitive cell's N atoms, b is the natural element's coherent scattering length in pymatgen's table, U the atom's mean square displacement, m its mass and n the mode's occupation. The dynamical matrix is taken at Q with the atoms' positions in its phases, so e already holds the phase factor through which the atoms interfere. S(Q, E) is the sum of the strengths in an energy bin, averaged over the directions of Q, and divided by N and by the bin's width. Modes under 0.1 THz are left out.

### Polymorph S5

The phonons are the learned potential's, from a supercell of 168 atoms. In each of 40 shells of Q, 0.25 1/Å thick, 100 vectors were drawn at random. The table gives S(Q, E) in thousandths of fm² per meV and atom, averaged over ranges of Q in 1/Å. Empty rows are skipped. Below the optical modes the scattering comes from few of the vectors, and is the least sure. Warming fills the low modes, but its thermal factor also weakens every one-phonon line, so the warm spectrum can lie under the cold one at high energies.

| Energy (meV) | 20 K, Q 0 to 2 | 20 K, Q 2 to 4 | 20 K, Q 4 to 6 | 20 K, Q 6 to 8 | 20 K, Q 8 to 10 | 300 K, Q 2 to 10 |
| --- | --- | --- | --- | --- | --- | --- |
| 0.0 to 0.9 | 3.4 | 15.3 | 114.9 | 75.7 | 57.5 | 404.9 |
| 0.9 to 1.8 | 7.1 | 29.1 | 105.3 | 154.2 | 322.5 | 554.7 |
| 1.8 to 2.7 | 6.3 | 46.2 | 85.2 | 129.5 | 223.6 | 400.0 |
| 2.7 to 3.6 | 6.8 | 49.8 | 108.7 | 209.5 | 312.9 | 428.7 |
| 3.6 to 4.5 | 7.1 | 62.7 | 147.7 | 266.6 | 406.4 | 452.8 |
| 4.5 to 5.4 | 6.0 | 66.0 | 142.5 | 270.3 | 377.0 | 380.6 |
| 5.4 to 6.3 | 5.8 | 58.9 | 149.6 | 275.5 | 392.8 | 352.3 |
| 6.3 to 7.2 | 3.9 | 42.6 | 109.7 | 206.0 | 275.3 | 246.3 |
| 7.2 to 8.1 | 3.4 | 46.2 | 113.8 | 220.1 | 332.9 | 250.4 |
| 8.1 to 9.0 | 7.2 | 65.1 | 158.4 | 293.6 | 456.0 | 314.6 |
| 9.0 to 9.9 | 4.6 | 41.9 | 115.0 | 225.3 | 322.3 | 223.5 |
| 9.9 to 10.8 | 2.6 | 22.1 | 61.1 | 111.8 | 171.9 | 111.2 |
| 10.8 to 11.7 | 2.2 | 20.3 | 63.4 | 104.8 | 149.0 | 97.2 |
| 11.7 to 12.5 | 2.4 | 20.7 | 52.3 | 94.4 | 142.7 | 77.7 |
| 12.5 to 13.4 | 2.8 | 19.8 | 58.4 | 91.7 | 145.8 | 81.9 |
| 13.4 to 14.3 | 1.1 | 7.9 | 17.2 | 28.2 | 48.5 | 22.5 |
| 14.3 to 15.2 | 1.2 | 5.8 | 16.3 | 27.9 | 41.1 | 18.2 |
| 15.2 to 16.1 | 0.5 | 3.2 | 7.3 | 12.2 | 19.1 | 8.1 |
| 16.1 to 17.0 | 0.4 | 2.0 | 5.0 | 10.9 | 16.2 | 6.2 |
| 17.0 to 17.9 | 0.4 | 2.1 | 4.4 | 8.8 | 14.5 | 5.5 |
| 17.9 to 18.8 | 0.1 | 0.6 | 2.1 | 3.8 | 4.4 | 2.0 |
| 18.8 to 19.7 | 0.1 | 0.7 | 1.9 | 3.0 | 5.1 | 1.8 |
| 19.7 to 20.6 | 0.3 | 1.4 | 3.6 | 6.5 | 10.9 | 3.7 |
| 20.6 to 21.5 | 4.2 | 22.9 | 58.8 | 115.1 | 154.4 | 59.4 |
| 21.5 to 22.4 | 8.3 | 52.0 | 118.4 | 218.4 | 325.2 | 127.4 |
| 22.4 to 23.3 | 2.8 | 12.8 | 34.3 | 61.2 | 91.9 | 33.7 |
| 23.3 to 24.2 | 2.0 | 9.2 | 24.2 | 40.7 | 57.6 | 23.1 |
| 24.2 to 25.1 | 4.1 | 20.6 | 52.3 | 95.1 | 134.0 | 47.2 |
| 25.1 to 26.0 | 3.1 | 17.0 | 45.1 | 76.1 | 104.0 | 36.4 |
| 26.0 to 26.9 | 0.6 | 5.3 | 14.7 | 30.8 | 33.8 | 13.1 |
| 26.9 to 27.8 | 0.7 | 4.0 | 16.4 | 21.6 | 28.8 | 11.2 |
| 27.8 to 28.7 | 1.1 | 4.8 | 18.9 | 24.8 | 40.1 | 13.7 |
| 28.7 to 29.6 | 2.0 | 13.7 | 34.0 | 57.4 | 81.6 | 27.5 |
| 29.6 to 30.5 | 1.6 | 10.7 | 26.5 | 44.6 | 62.5 | 21.9 |
| 30.5 to 31.4 | 2.1 | 11.2 | 27.6 | 44.3 | 68.1 | 22.9 |
| 31.4 to 32.3 | 1.3 | 9.8 | 25.4 | 37.6 | 58.0 | 19.8 |
| 32.3 to 33.2 | 0.5 | 3.2 | 7.4 | 13.7 | 22.4 | 6.6 |
| 33.2 to 34.1 | 0.1 | 0.9 | 1.5 | 3.0 | 3.8 | 1.3 |
| 34.1 to 35.0 | 0.1 | 0.4 | 1.0 | 2.3 | 3.2 | 0.8 |

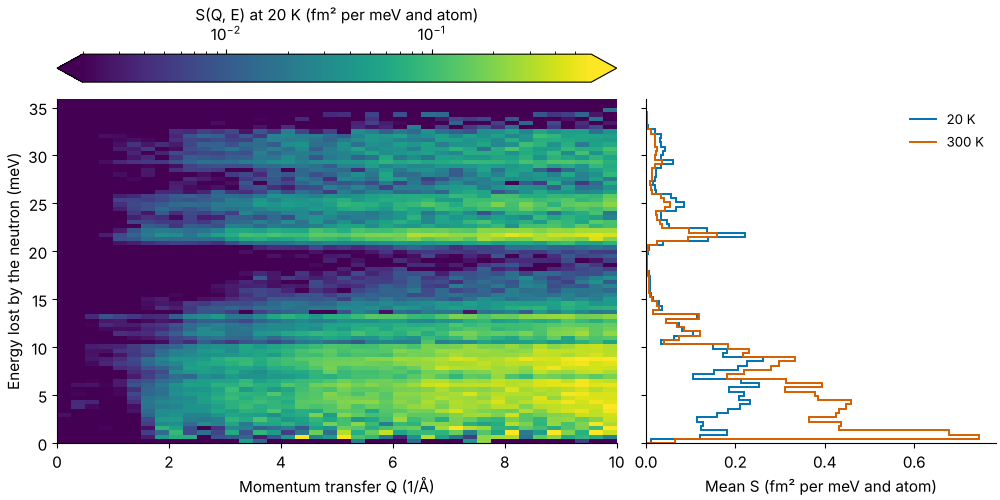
The coherent one-phonon scattering by a powder of S5 at 20 K (left, on a logarithmic scale), and its mean over Q from 2 to 10 1/Å at two temperatures (right). The speckle comes from sampling 100 vectors in each shell of Q.

These are the peaks of the mean spectrum at 20 K. A peak is a bin, 0.45 meV wide, that stands over three combined standard errors above the dip between it and any higher one. The search starts after the first bin that lies wholly above 0.1 THz, and at most the ten highest are listed.

| Energy (meV) | THz | S (fm² per meV and atom) | Standard error of S over ten batches of directions |
| --- | --- | --- | --- |
| 4.3 | 1.03 | 0.2316 | ±0.0122 |
| 6.1 | 1.46 | 0.2527 | ±0.0064 |
| 8.7 | 2.11 | 0.2615 | ±0.0065 |
| 11.4 | 2.76 | 0.1054 | ±0.0034 |
| 13.2 | 3.20 | 0.1138 | ±0.0021 |
| 14.1 | 3.41 | 0.0360 | ±0.0015 |
| 21.7 | 5.26 | 0.2211 | ±0.0041 |
| 24.9 | 6.01 | 0.0842 | ±0.0040 |
| 29.4 | 7.10 | 0.0598 | ±0.0016 |

### Limits

As a test, six supercells were drawn from the harmonic phonons' own distribution of displacements, with zero-point motion. This is the rms force that the harmonic constants miss in them, as a share of the whole, at the first of 100, 300 and 600 K where it passes 40%. A large share need not shift an element's mean frequency much.

| T (K) | All atoms of S5 | Mg | Te | I |
| --- | --- | --- | --- | --- |
| 600 | 45% | 53% | 34% | 43% |

The bars cover the sampling alone. Incoherent scattering, absorption, scattering by several phonons and the modes' widths are left out, as is which Q and E an instrument can reach. With the force constants interpolated between the supercell's own wave vectors, S5 has imaginary modes down to 0.19i THz, which are left out of any sum that meets them. At q = (0, 0, 1/2) in the conventional cell's reciprocal axes, interpolation gives 0.19i THz, and a supercell that holds that wave vector gives 0.33 THz. So that mode is an artefact of the interpolation. In S5 45% of the rms force at 600 K isn't harmonic, so its values at that temperature and above are rough. No separate long-range electric term is added to the phonons, so the splitting of longitudinal from transverse optical modes is missing at Γ and rough near it.

## Powder patterns and thermal motion of polymorph S5

DFT here is VASP in r²SCAN+rVV10.

The phonons here are calculated in the learned interatomic potential that was used for the structure search.

A powder pattern is how a laboratory would recognise the phase. The lines' places follow from the cell by Bragg's law, λ = 2d sin θ, and their strengths from the structure factor F = Σ f·exp(−2π² g·U·g)·exp(2πi g·r), summed over the atoms. Here g is the reciprocal vector of length 1/d, r an atom's place, U its tensor of mean square displacements, and f its scattering strength. For X-rays f starts at the atomic number and falls with sin θ/λ, and for neutrons it's a fixed length, which doesn't grow with the atomic number. Both come from standard tables for neutral, natural atoms. The wavelength is set to λ = 1.5406 Å (copper Kα₁) throughout.

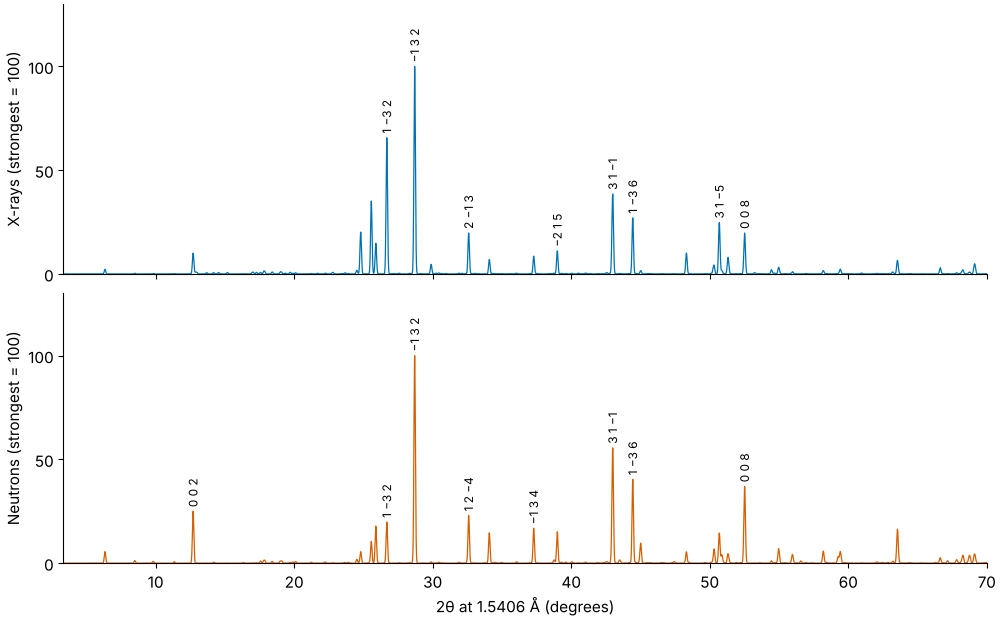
The calculated powder pattern of S5, for X-rays (top) and neutrons (bottom). Lines are given a full width of 0.12°, and some strong peaks are labelled, in the conventional cell of S5, by the reflection that adds the most at their top.

### Polymorph S5

DFT's static cell, in P1, has a = 7.223, b = 11.044 and c = 13.994 Å, with α = 96.5°, β = 94.9° and γ = 109.1°. The thermal strain comes from the learned potential's phonons in twelve strained cells. To first order it is the elastic compliance times Σ E·γ/V, where E is a mode's energy with its zero-point part, γ its Grüneisen tensor and V the volume. At 300 K that gives 0.76%, 0.77% and 1.01% along a, b and c. The cell then has a = 7.277, b = 11.129 and c = 14.136 Å, with α = 96.5°, β = 94.9° and γ = 109.1°, which is 2.6% larger in volume. The fractional coordinates are left as DFT's.

#### Thermal motion

An atom of mass m has U = Σ E·e·e*/(m·ω²), averaged over the mesh's wave vectors and summed over the branches, where E is a mode's energy with its zero-point part and e the atom's part of its eigenvector. These come from the learned potential's harmonic phonons, on a mesh of 12×8×6. A finite mesh misses a little of the longest waves' motion. At 300 K the distinct sites have the following, in Å², with B = 8π²U for the mean.

| Element and Wyckoff letter | x | y | z | Least U | Middle | Greatest | Mean U | B |
| --- | --- | --- | --- | --- | --- | --- | --- | --- |
| Mg a | 0.7835 | 0.4002 | 0.8377 | 0.0181 | 0.0190 | 0.0291 | 0.0220 | 1.74 |
| Mg a | 0.1849 | 0.2001 | 0.8387 | 0.0183 | 0.0187 | 0.0282 | 0.0217 | 1.72 |
| Mg a | 0.5839 | 0.0004 | 0.8393 | 0.0185 | 0.0187 | 0.0289 | 0.0220 | 1.74 |
| Mg a | 0.3831 | 0.5996 | 0.8393 | 0.0183 | 0.0191 | 0.0291 | 0.0222 | 1.75 |
| Mg a | 0.2497 | 0.5008 | 0.3396 | 0.0211 | 0.0280 | 0.0303 | 0.0264 | 2.09 |
| Mg a | 0.9825 | 0.7987 | 0.8389 | 0.0186 | 0.0189 | 0.0294 | 0.0223 | 1.76 |
| Te a | 0.6357 | 0.2731 | 0.3397 | 0.0180 | 0.0198 | 0.0227 | 0.0202 | 1.59 |
| Te a | 0.8631 | 0.7286 | 0.3399 | 0.0187 | 0.0192 | 0.0222 | 0.0200 | 1.58 |
| I a | 0.5501 | 0.2246 | 0.9582 | 0.0175 | 0.0181 | 0.0201 | 0.0186 | 1.46 |
| I a | 0.4169 | 0.3761 | 0.7177 | 0.0174 | 0.0182 | 0.0202 | 0.0186 | 1.47 |
| I a | 0.8252 | 0.9293 | 0.4650 | 0.0201 | 0.0346 | 0.0363 | 0.0303 | 2.40 |
| I a | 0.8199 | 0.1744 | 0.7179 | 0.0175 | 0.0182 | 0.0210 | 0.0189 | 1.49 |
| I a | 0.2177 | 0.7247 | 0.4628 | 0.0208 | 0.0228 | 0.0334 | 0.0257 | 2.03 |
| I a | 0.6007 | 0.5263 | 0.4674 | 0.0205 | 0.0217 | 0.0228 | 0.0216 | 1.71 |
| I a | 0.0182 | 0.3257 | 0.4627 | 0.0208 | 0.0234 | 0.0329 | 0.0257 | 2.03 |
| I a | 0.2835 | 0.2778 | 0.2157 | 0.0206 | 0.0232 | 0.0369 | 0.0269 | 2.12 |
| I a | 0.2196 | 0.9761 | 0.7184 | 0.0178 | 0.0179 | 0.0213 | 0.0190 | 1.50 |
| I a | 0.4222 | 0.1224 | 0.4650 | 0.0216 | 0.0346 | 0.0362 | 0.0308 | 2.43 |
| I a | 0.0755 | 0.8786 | 0.2141 | 0.0198 | 0.0376 | 0.0406 | 0.0327 | 2.58 |
| I a | 0.4818 | 0.6752 | 0.2161 | 0.0204 | 0.0239 | 0.0360 | 0.0268 | 2.11 |
| I a | 0.1483 | 0.4232 | 0.9591 | 0.0176 | 0.0183 | 0.0207 | 0.0189 | 1.49 |
| I a | 0.8986 | 0.4756 | 0.2125 | 0.0208 | 0.0225 | 0.0243 | 0.0225 | 1.78 |
| I a | 0.6730 | 0.0733 | 0.2136 | 0.0187 | 0.0379 | 0.0407 | 0.0324 | 2.56 |
| I a | 0.9497 | 0.0234 | 0.9599 | 0.0177 | 0.0184 | 0.0211 | 0.0190 | 1.50 |
| I a | 0.3486 | 0.8244 | 0.9604 | 0.0180 | 0.0184 | 0.0213 | 0.0192 | 1.52 |
| I a | 0.0183 | 0.5763 | 0.7187 | 0.0175 | 0.0179 | 0.0208 | 0.0187 | 1.48 |
| I a | 0.6168 | 0.7761 | 0.7191 | 0.0175 | 0.0180 | 0.0208 | 0.0188 | 1.48 |
| I a | 0.7476 | 0.6229 | 0.9588 | 0.0180 | 0.0182 | 0.0206 | 0.0189 | 1.49 |

| T (K) | Mean U of Mg | Mean U of Te | Mean U of I |
| --- | --- | --- | --- |
| 0 | 0.0044 | 0.0017 | 0.0022 |
| 100 | 0.0089 | 0.0070 | 0.0080 |
| 200 | 0.0156 | 0.0135 | 0.0156 |
| 300 | 0.0228 | 0.0201 | 0.0232 |
| 400 | 0.0301 | 0.0267 | 0.0309 |
| 600 | 0.0448 | 0.0400 | 0.0462 |
| 900 | 0.0669 | 0.0600 | 0.0693 |

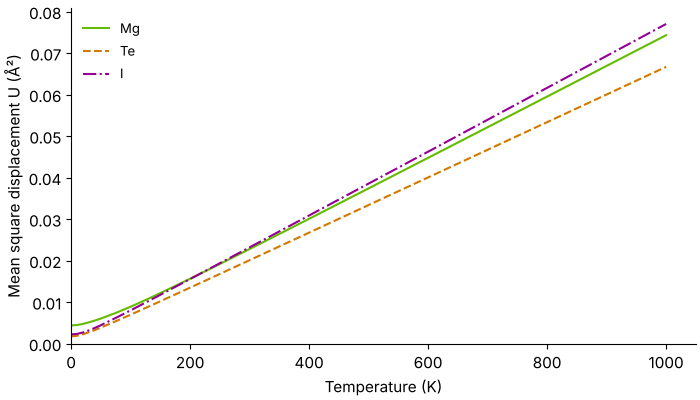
The harmonic mean square displacement along one direction in S5, averaged over directions and over each element's atoms. What remains at 0 K is zero-point motion.

#### The strongest X-ray line, worked through

For 0 0 4, d = 3.4814 Å, so 2θ = 25.57° and sin θ/λ = 0.1436 per Å. Each element's sum is over its atoms in the calculated cell of 28, and holds their phases and thermal factors.

| Element | f (electrons) | Sum, real part | Imaginary part |
| --- | --- | --- | --- |
| Mg | 9.60 | −3.527 | 4.506 |
| Te | 45.27 | −1.222 | 1.492 |
| I | 46.15 | 11.897 | −15.019 |

Adding f times each sum gives |F| = 741.9 electrons. The line's strength is |F|² times the number of equivalent reflections, 2, times the Lorentz and polarisation factor (1 + cos²2θ)/(sin²θ·cos θ) = 38.0. Neutrons have the same form without the factor 1 + cos²2θ.

#### Lines

From 2θ = 3.1° to 70°, 152 distinct reflections reach 1% of the strongest for X-rays or for neutrons. These are the 150 strongest. Reflections that overlap are listed apart.

| h k l | d (Å) | 2θ (°) | Equivalents | X-ray F (electrons) | X-ray strength (strongest = 100) | Neutron F (fm) | Neutron strength (strongest = 100) |
| --- | --- | --- | --- | --- | --- | --- | --- |
| 0 0 1 | 13.9257 | 6.34 | 2 | 45.0 | 6.3 | 11.0 | 16.3 |
| 0 1 0 | 10.3997 | 8.50 | 2 | 24.3 | 1.0 | 6.9 | 3.6 |
| 0 1 −1 | 9.0025 | 9.82 | 2 | 23.9 | 0.7 | 6.7 | 2.6 |
| 0 1 1 | 7.7928 | 11.35 | 2 | 23.9 | 0.5 | 6.8 | 2.0 |
| 0 0 2 | 6.9628 | 12.70 | 2 | 192.8 | 28.5 | 46.3 | 72.8 |
| 1 −1 0 | 6.8732 | 12.87 | 2 | 53.7 | 2.2 | 2.4 | 0.2 |
| 1 0 0 | 6.8186 | 12.97 | 2 | 55.0 | 2.2 | 2.5 | 0.2 |
| 1 0 −1 | 6.4667 | 13.68 | 2 | 52.2 | 1.8 | 2.2 | 0.1 |
| −1 1 1 | 6.2456 | 14.17 | 2 | 51.6 | 1.6 | 2.1 | 0.1 |
| 0 1 −2 | 6.2324 | 14.20 | 2 | 23.6 | 0.3 | 6.9 | 1.3 |
| 1 −1 1 | 6.0844 | 14.55 | 2 | 59.0 | 2.0 | 2.9 | 0.2 |
| 1 0 1 | 5.8304 | 15.18 | 2 | 59.7 | 1.9 | 3.0 | 0.2 |
| 1 0 −2 | 5.2249 | 16.96 | 2 | 54.8 | 1.3 | 2.6 | 0.1 |
| 0 2 0 | 5.1998 | 17.04 | 2 | 72.5 | 2.2 | 4.8 | 0.4 |
| 0 2 −1 | 5.1290 | 17.28 | 2 | 73.4 | 2.2 | 4.9 | 0.4 |
| 1 −2 0 | 5.0431 | 17.57 | 2 | 74.0 | 2.2 | 12.7 | 2.9 |
| 1 1 0 | 4.9788 | 17.80 | 2 | 69.0 | 1.8 | 12.3 | 2.7 |
| −1 1 2 | 4.9741 | 17.82 | 2 | 55.9 | 1.2 | 2.8 | 0.1 |
| 1 1 −1 | 4.9579 | 17.88 | 2 | 77.0 | 2.3 | 13.0 | 3.0 |
| 1 −2 1 | 4.8168 | 18.40 | 2 | 64.6 | 1.5 | 11.9 | 2.3 |
| 1 −1 2 | 4.8129 | 18.42 | 2 | 60.2 | 1.3 | 3.3 | 0.2 |
| −1 2 1 | 4.6701 | 18.99 | 2 | 77.7 | 2.0 | 13.2 | 2.7 |
| 0 2 1 | 4.6489 | 19.08 | 2 | 82.0 | 2.2 | 5.9 | 0.5 |
| 0 0 3 | 4.6419 | 19.10 | 2 | 24.9 | 0.2 | 12.7 | 2.4 |
| 1 0 2 | 4.5816 | 19.36 | 2 | 59.7 | 1.2 | 3.3 | 0.2 |
| 0 2 −2 | 4.5013 | 19.71 | 2 | 83.0 | 2.2 | 6.0 | 0.5 |
| 1 1 1 | 4.4581 | 19.90 | 2 | 57.1 | 1.0 | 11.0 | 1.7 |
| 1 1 −2 | 4.4136 | 20.10 | 2 | 74.4 | 1.7 | 13.0 | 2.3 |
| 1 −2 2 | 4.1814 | 21.23 | 2 | 52.1 | 0.7 | 10.5 | 1.4 |
| −1 2 2 | 3.9937 | 22.24 | 2 | 68.3 | 1.1 | 12.4 | 1.8 |
| 0 2 2 | 3.8964 | 22.80 | 2 | 85.4 | 1.7 | 6.7 | 0.5 |
| 0 2 −3 | 3.7527 | 23.69 | 2 | 84.3 | 1.5 | 6.7 | 0.4 |
| 1 1 −3 | 3.7190 | 23.91 | 2 | 57.5 | 0.7 | 11.2 | 1.2 |
| 1 2 −1 | 3.6287 | 24.51 | 2 | 88.5 | 1.6 | 13.8 | 1.8 |
| 1 −3 0 | 3.6283 | 24.51 | 2 | 93.4 | 1.7 | 13.4 | 1.7 |
| 2 −1 0 | 3.6248 | 24.54 | 2 | 83.2 | 1.4 | 14.4 | 2.0 |
| 1 2 0 | 3.5882 | 24.79 | 2 | 322.2 | 20.1 | 25.0 | 5.7 |
| 1 −3 1 | 3.5879 | 24.79 | 2 | 314.4 | 19.2 | 24.6 | 5.5 |
| −2 1 1 | 3.5846 | 24.82 | 2 | 320.0 | 19.8 | 24.0 | 5.3 |
| 0 0 4 | 3.4814 | 25.57 | 2 | 741.9 | 100.0 | 59.2 | 30.4 |
| 1 2 −2 | 3.4394 | 25.88 | 2 | 286.0 | 14.5 | 46.1 | 18.0 |
| −1 3 1 | 3.4389 | 25.89 | 2 | 276.5 | 13.5 | 44.7 | 16.9 |
| 2 −1 1 | 3.4360 | 25.91 | 2 | 294.4 | 15.3 | 46.8 | 18.5 |
| 1 2 1 | 3.3388 | 26.68 | 2 | 620.7 | 64.0 | 49.6 | 19.6 |
| 1 −3 2 | 3.3387 | 26.68 | 2 | 625.1 | 64.9 | 49.9 | 19.9 |
| −2 1 2 | 3.3361 | 26.70 | 2 | 610.6 | 61.8 | 48.3 | 18.6 |
| 0 2 3 | 3.2312 | 27.58 | 2 | 84.1 | 1.1 | 6.8 | 0.3 |
| 1 2 −3 | 3.1093 | 28.69 | 2 | 823.1 | 96.4 | 119.0 | 98.4 |
| −1 3 2 | 3.1088 | 28.69 | 2 | 829.7 | 97.9 | 119.9 | 100.0 |
| 2 −1 2 | 3.1066 | 28.71 | 2 | 826.9 | 97.1 | 119.5 | 99.1 |
| 1 −3 3 | 2.9874 | 29.89 | 2 | 170.4 | 3.8 | 8.2 | 0.4 |
| 1 2 2 | 2.9873 | 29.89 | 2 | 176.4 | 4.1 | 8.6 | 0.5 |
| −2 1 3 | 2.9855 | 29.90 | 2 | 174.2 | 4.0 | 7.7 | 0.4 |
| 1 2 −4 | 2.7456 | 32.59 | 2 | 421.1 | 19.2 | 64.7 | 22.9 |
| −1 3 3 | 2.7452 | 32.59 | 2 | 411.3 | 18.3 | 63.2 | 21.8 |
| 2 −1 3 | 2.7437 | 32.61 | 2 | 428.0 | 19.8 | 65.5 | 23.5 |
| 1 −3 4 | 2.6288 | 34.08 | 2 | 256.6 | 6.5 | 52.9 | 14.1 |
| 1 2 3 | 2.6287 | 34.08 | 2 | 250.9 | 6.2 | 52.0 | 13.6 |
| −2 1 4 | 2.6275 | 34.10 | 2 | 255.4 | 6.4 | 52.6 | 13.9 |
| 0 4 −2 | 2.5645 | 34.96 | 2 | 81.1 | 0.6 | 15.2 | 1.1 |
| 1 2 −5 | 2.4099 | 37.28 | 2 | 313.6 | 7.9 | 61.5 | 16.2 |
| −1 3 4 | 2.4096 | 37.29 | 2 | 320.2 | 8.3 | 62.5 | 16.7 |
| 2 −1 4 | 2.4086 | 37.30 | 2 | 319.2 | 8.2 | 62.3 | 16.5 |
| 0 0 6 | 2.3209 | 38.77 | 2 | 57.0 | 0.2 | 31.5 | 4.0 |
| 1 −3 5 | 2.3083 | 38.99 | 2 | 373.4 | 10.2 | 59.9 | 14.1 |
| 1 2 4 | 2.3082 | 38.99 | 2 | 382.5 | 10.7 | 61.4 | 14.8 |
| −2 1 5 | 2.3074 | 39.00 | 2 | 388.3 | 11.0 | 62.2 | 15.2 |
| 0 5 −1 | 2.1036 | 42.96 | 2 | 814.4 | 39.0 | 131.6 | 57.4 |
| 3 1 −1 | 2.1016 | 43.00 | 2 | 828.9 | 40.3 | 133.9 | 59.3 |
| 3 −4 0 | 2.1013 | 43.01 | 2 | 828.9 | 40.3 | 133.9 | 59.3 |
| 1 −3 6 | 2.0372 | 44.44 | 2 | 691.0 | 26.0 | 112.8 | 39.8 |
| 1 2 5 | 2.0371 | 44.44 | 2 | 686.7 | 25.7 | 112.1 | 39.3 |
| −2 1 6 | 2.0366 | 44.45 | 2 | 687.8 | 25.8 | 112.3 | 39.3 |
| 0 5 −3 | 2.0137 | 44.98 | 2 | 105.3 | 0.6 | 38.0 | 4.4 |
| 0 5 1 | 2.0136 | 44.98 | 2 | 113.5 | 0.7 | 39.2 | 4.7 |
| 3 1 −3 | 2.0120 | 45.02 | 2 | 128.7 | 0.9 | 41.5 | 5.3 |
| 3 1 1 | 2.0119 | 45.02 | 2 | 128.4 | 0.9 | 41.5 | 5.3 |
| −3 4 2 | 2.0117 | 45.03 | 2 | 132.7 | 0.9 | 42.1 | 5.4 |
| 3 −4 2 | 2.0117 | 45.03 | 2 | 124.4 | 0.8 | 41.0 | 5.1 |
| 1 2 −7 | 1.8825 | 48.31 | 2 | 458.3 | 9.5 | 43.0 | 5.0 |
| −1 3 6 | 1.8823 | 48.31 | 2 | 462.4 | 9.7 | 43.4 | 5.1 |
| 2 −1 6 | 1.8818 | 48.33 | 2 | 452.2 | 9.2 | 42.0 | 4.8 |
| 2 4 −2 | 1.8144 | 50.25 | 2 | 240.2 | 2.4 | 23.4 | 1.4 |
| 2 −6 0 | 1.8141 | 50.25 | 2 | 251.8 | 2.6 | 24.3 | 1.5 |
| 4 −2 0 | 1.8124 | 50.30 | 2 | 227.1 | 2.1 | 20.0 | 1.0 |
| 1 −3 7 | 1.8120 | 50.31 | 2 | 241.5 | 2.4 | 47.5 | 5.7 |
| 1 2 6 | 1.8119 | 50.32 | 2 | 249.7 | 2.6 | 48.9 | 6.0 |
| −2 1 7 | 1.8116 | 50.33 | 2 | 253.2 | 2.6 | 49.3 | 6.1 |
| 0 5 −5 | 1.8005 | 50.66 | 2 | 570.7 | 13.2 | 56.6 | 8.0 |
| 0 5 3 | 1.8003 | 50.66 | 2 | 571.8 | 13.2 | 56.7 | 8.0 |
| 3 1 −5 | 1.7993 | 50.70 | 2 | 548.3 | 12.2 | 53.1 | 7.0 |
| 3 1 3 | 1.7991 | 50.70 | 2 | 550.8 | 12.3 | 53.4 | 7.1 |
| −3 4 4 | 1.7990 | 50.70 | 2 | 548.8 | 12.2 | 53.1 | 7.0 |
| 3 −4 4 | 1.7990 | 50.70 | 2 | 550.3 | 12.2 | 53.4 | 7.1 |
| 2 4 0 | 1.7941 | 50.85 | 2 | 197.3 | 1.6 | 40.6 | 4.1 |
| 2 −6 2 | 1.7940 | 50.86 | 2 | 211.0 | 1.8 | 42.8 | 4.6 |
| −4 2 2 | 1.7923 | 50.91 | 2 | 205.1 | 1.7 | 40.9 | 4.1 |
| 2 4 −3 | 1.7795 | 51.30 | 2 | 476.0 | 8.9 | 46.6 | 5.3 |
| −2 6 1 | 1.7792 | 51.31 | 2 | 469.2 | 8.7 | 46.1 | 5.2 |
| 4 −2 1 | 1.7776 | 51.36 | 2 | 454.3 | 8.1 | 42.8 | 4.5 |
| 2 4 1 | 1.7419 | 52.49 | 2 | 605.3 | 13.7 | 106.1 | 26.5 |
| 2 −6 3 | 1.7418 | 52.50 | 2 | 595.5 | 13.3 | 104.4 | 25.7 |
| 0 0 8 | 1.7407 | 52.53 | 2 | 730.1 | 19.9 | 125.7 | 37.2 |
| −4 2 3 | 1.7403 | 52.54 | 2 | 623.2 | 14.5 | 109.1 | 28.0 |
| 1 2 −8 | 1.6839 | 54.44 | 2 | 240.3 | 2.0 | 22.4 | 1.1 |
| −1 3 7 | 1.6838 | 54.45 | 2 | 235.1 | 1.9 | 21.9 | 1.1 |
| 2 −1 7 | 1.6834 | 54.46 | 2 | 240.3 | 2.0 | 22.0 | 1.1 |
| 2 4 2 | 1.6694 | 54.96 | 2 | 307.9 | 3.2 | 57.4 | 7.2 |
| 2 −6 4 | 1.6694 | 54.96 | 2 | 322.5 | 3.5 | 59.9 | 7.8 |
| −4 2 4 | 1.6680 | 55.01 | 2 | 310.3 | 3.2 | 57.1 | 7.1 |
| 2 4 −5 | 1.6423 | 55.95 | 2 | 181.1 | 1.1 | 45.9 | 4.5 |
| −2 6 3 | 1.6420 | 55.95 | 2 | 172.6 | 1.0 | 44.4 | 4.2 |
| 4 −2 3 | 1.6407 | 56.00 | 2 | 200.8 | 1.3 | 49.0 | 5.1 |
| 2 4 3 | 1.5844 | 58.18 | 2 | 236.3 | 1.7 | 55.1 | 6.1 |
| 2 −6 5 | 1.5844 | 58.18 | 2 | 226.2 | 1.5 | 53.3 | 5.7 |
| −4 2 5 | 1.5832 | 58.23 | 2 | 254.5 | 1.9 | 57.9 | 6.7 |
| 0 5 −7 | 1.5587 | 59.23 | 2 | 26.5 | 0.0 | 25.8 | 1.3 |
| 0 5 5 | 1.5586 | 59.24 | 2 | 20.0 | 0.0 | 24.9 | 1.2 |
| 3 1 −7 | 1.5579 | 59.27 | 2 | 38.5 | 0.0 | 27.9 | 1.5 |
| 3 1 5 | 1.5577 | 59.27 | 2 | 36.9 | 0.0 | 27.8 | 1.5 |
| −3 4 6 | 1.5577 | 59.27 | 2 | 35.5 | 0.0 | 27.5 | 1.5 |
| 3 −4 6 | 1.5577 | 59.27 | 2 | 40.3 | 0.0 | 28.2 | 1.5 |
| 2 4 −6 | 1.5547 | 59.40 | 2 | 281.8 | 2.2 | 53.9 | 5.6 |
| −2 6 4 | 1.5544 | 59.41 | 2 | 295.8 | 2.5 | 56.4 | 6.2 |
| 4 −2 4 | 1.5533 | 59.46 | 2 | 287.5 | 2.3 | 54.1 | 5.7 |
| 2 4 −7 | 1.4633 | 63.53 | 2 | 530.6 | 6.8 | 99.7 | 17.5 |
| −2 6 5 | 1.4631 | 63.54 | 2 | 523.8 | 6.7 | 98.5 | 17.0 |
| 4 −2 5 | 1.4622 | 63.58 | 2 | 549.3 | 7.3 | 103.0 | 18.6 |
| 2 −6 7 | 1.4025 | 66.63 | 2 | 373.8 | 3.1 | 40.2 | 2.7 |
| 2 4 5 | 1.4025 | 66.63 | 2 | 380.5 | 3.2 | 40.8 | 2.7 |
| −4 2 7 | 1.4017 | 66.67 | 2 | 358.4 | 2.8 | 36.7 | 2.2 |
| 0 0 10 | 1.3926 | 67.17 | 2 | 158.4 | 0.5 | 45.0 | 3.3 |
| 1 2 −10 | 1.3808 | 67.82 | 2 | 152.9 | 0.5 | 30.7 | 1.5 |
| −1 3 9 | 1.3806 | 67.83 | 2 | 149.3 | 0.5 | 29.8 | 1.4 |
| 2 −1 9 | 1.3804 | 67.84 | 2 | 158.5 | 0.5 | 31.5 | 1.6 |
| 2 4 −8 | 1.3728 | 68.27 | 2 | 190.5 | 0.8 | 43.5 | 3.0 |
| −2 6 6 | 1.3726 | 68.28 | 2 | 202.4 | 0.9 | 45.6 | 3.3 |
| 4 −2 6 | 1.3719 | 68.32 | 2 | 196.8 | 0.8 | 43.8 | 3.0 |
| 1 7 −3 | 1.3653 | 68.69 | 2 | 158.6 | 0.5 | 38.5 | 2.3 |
| 1 −8 0 | 1.3652 | 68.70 | 2 | 142.8 | 0.4 | 35.6 | 2.0 |
| 4 3 −3 | 1.3644 | 68.75 | 2 | 160.7 | 0.5 | 37.9 | 2.3 |
| −4 7 1 | 1.3642 | 68.76 | 2 | 149.7 | 0.5 | 35.8 | 2.0 |
| 5 0 0 | 1.3637 | 68.78 | 2 | 171.2 | 0.6 | 39.1 | 2.4 |
| 5 −5 1 | 1.3636 | 68.79 | 2 | 176.7 | 0.6 | 40.1 | 2.5 |
| 1 7 0 | 1.3587 | 69.07 | 2 | 396.4 | 3.2 | 44.7 | 3.1 |
| 1 −8 3 | 1.3587 | 69.07 | 2 | 405.0 | 3.3 | 45.6 | 3.2 |
| 4 3 0 | 1.3578 | 69.13 | 2 | 379.0 | 2.9 | 41.0 | 2.6 |
| 4 −7 2 | 1.3577 | 69.13 | 2 | 384.3 | 3.0 | 41.6 | 2.7 |
| 5 0 −3 | 1.3573 | 69.16 | 2 | 361.6 | 2.7 | 38.0 | 2.2 |
| −5 5 2 | 1.3571 | 69.16 | 2 | 358.9 | 2.6 | 37.7 | 2.2 |

### Limits

As a test, six supercells were drawn from the harmonic phonons' own distribution of displacements, with zero-point motion. This is the rms force that the harmonic constants miss in them, as a share of the whole, at the first of 100, 300 and 600 K where it passes 40%. A large share need not shift an element's mean frequency much.

| T (K) | All atoms of S5 | Mg | Te | I |
| --- | --- | --- | --- | --- |
| 600 | 45% | 53% | 34% | 43% |

Texture, absorption, anomalous scattering and diffuse scattering are left out. With the force constants interpolated between the supercell's own wave vectors, S5 has imaginary modes down to 0.19i THz, which are left out of any sum that meets them. At q = (0, 0, 1/2) in the conventional cell's reciprocal axes, interpolation gives 0.19i THz, and a supercell that holds that wave vector gives 0.33 THz. So that mode is an artefact of the interpolation. In S5 45% of the rms force at 600 K isn't harmonic, so its values at that temperature and above are rough. No separate long-range electric term is added to the phonons, so the splitting of longitudinal from transverse optical modes is missing at Γ and rough near it.



Further known sources of error: the form of the fit or interpolation.

## Local structure and the atoms' vibrations of polymorph S5

The phonons here are calculated in the learned interatomic potential that was used for the structure search.

Total scattering and X-ray absorption fine structure see distances between atoms, blurred by vibration. Neighbours tend to move together, so the blur is less than their separate motions would give. For two atoms joined by the unit vector d, the mean square relative displacement is σ² = d·U₁·d + d·U₂·d − 2⟨(d·u₁)(d·u₂)⟩, where U is an atom's own mean square displacement and the last term is summed over all the phonons with their phases.

### Polymorph S5

The phonons are the learned potential's, from a supercell of 168 atoms and a mesh of 12×8×6 wave vectors. Distances are those of its static structure, with no thermal expansion.

#### Near contacts

Each row is a set of contacts that symmetry makes equal, in the first shell of its two elements. Two elements are listed if their shortest distance is within 1.25 times the larger of their nearest-neighbour distances. A shell ends at the widest gap in their distances that begins within 1.35 times the shortest. σ² is in Å². The last column is the share of the two atoms' separate motion at 300 K that their moving together removes.

| Pair | Length (Å) | In the primitive cell | σ² at 20 K | σ² at 100 K | σ² at 200 K | σ² at 300 K | σ² at 450 K | σ² at 600 K | Correlation |
| --- | --- | --- | --- | --- | --- | --- | --- | --- | --- |
| Mg–I | 2.861 | 1 | 0.0042 | 0.0054 | 0.0084 | 0.0118 | 0.0171 | 0.0225 | 74% |
| Mg–I | 2.864 | 1 | 0.0043 | 0.0055 | 0.0085 | 0.0119 | 0.0173 | 0.0229 | 73% |
| Mg–I | 2.895 | 1 | 0.0045 | 0.0058 | 0.0090 | 0.0127 | 0.0185 | 0.0244 | 68% |
| Mg–I | 2.895 | 1 | 0.0045 | 0.0058 | 0.0091 | 0.0128 | 0.0187 | 0.0246 | 68% |
| Mg–I | 2.896 | 1 | 0.0045 | 0.0058 | 0.0090 | 0.0127 | 0.0185 | 0.0244 | 68% |
| Mg–I | 2.897 | 1 | 0.0045 | 0.0058 | 0.0091 | 0.0129 | 0.0187 | 0.0247 | 68% |
| Mg–I | 2.898 | 1 | 0.0045 | 0.0058 | 0.0092 | 0.0129 | 0.0189 | 0.0249 | 69% |
| Mg–I | 2.899 | 1 | 0.0046 | 0.0059 | 0.0092 | 0.0130 | 0.0190 | 0.0251 | 69% |
| Mg–I | 2.900 | 1 | 0.0046 | 0.0059 | 0.0092 | 0.0131 | 0.0191 | 0.0251 | 68% |
| Mg–I | 2.901 | 1 | 0.0045 | 0.0059 | 0.0092 | 0.0130 | 0.0190 | 0.0250 | 67% |
| Mg–I | 2.901 | 1 | 0.0046 | 0.0059 | 0.0092 | 0.0131 | 0.0191 | 0.0251 | 68% |
| Mg–I | 2.902 | 1 | 0.0045 | 0.0059 | 0.0092 | 0.0131 | 0.0191 | 0.0252 | 67% |
| Mg–I | 2.902 | 1 | 0.0046 | 0.0059 | 0.0093 | 0.0132 | 0.0193 | 0.0255 | 67% |
| Mg–I | 2.903 | 1 | 0.0046 | 0.0060 | 0.0094 | 0.0133 | 0.0194 | 0.0255 | 67% |
| Mg–I | 2.903 | 1 | 0.0046 | 0.0059 | 0.0093 | 0.0131 | 0.0192 | 0.0253 | 67% |
| Mg–I | 2.903 | 1 | 0.0046 | 0.0059 | 0.0093 | 0.0131 | 0.0192 | 0.0253 | 68% |
| Mg–I | 2.904 | 1 | 0.0046 | 0.0059 | 0.0093 | 0.0132 | 0.0193 | 0.0254 | 67% |
| Mg–I | 2.906 | 1 | 0.0046 | 0.0060 | 0.0094 | 0.0133 | 0.0194 | 0.0257 | 67% |
| Mg–I | 2.906 | 1 | 0.0046 | 0.0060 | 0.0094 | 0.0133 | 0.0194 | 0.0257 | 68% |
| Mg–I | 2.907 | 1 | 0.0047 | 0.0061 | 0.0096 | 0.0136 | 0.0198 | 0.0261 | 68% |
| Mg–I | 2.908 | 1 | 0.0047 | 0.0060 | 0.0095 | 0.0135 | 0.0197 | 0.0261 | 67% |
| Mg–I | 2.909 | 1 | 0.0047 | 0.0061 | 0.0097 | 0.0137 | 0.0201 | 0.0265 | 67% |
| Mg–I | 2.910 | 1 | 0.0047 | 0.0061 | 0.0096 | 0.0136 | 0.0198 | 0.0261 | 68% |
| Mg–I | 2.910 | 1 | 0.0047 | 0.0061 | 0.0096 | 0.0136 | 0.0199 | 0.0263 | 67% |
| Mg–I | 2.911 | 1 | 0.0047 | 0.0061 | 0.0096 | 0.0137 | 0.0200 | 0.0264 | 67% |
| Mg–I | 2.912 | 1 | 0.0047 | 0.0062 | 0.0097 | 0.0138 | 0.0202 | 0.0267 | 67% |
| Mg–I | 2.913 | 1 | 0.0047 | 0.0061 | 0.0097 | 0.0138 | 0.0201 | 0.0266 | 67% |
| Mg–I | 2.913 | 1 | 0.0047 | 0.0061 | 0.0097 | 0.0138 | 0.0201 | 0.0266 | 66% |
| Mg–I | 2.918 | 1 | 0.0047 | 0.0062 | 0.0099 | 0.0140 | 0.0205 | 0.0271 | 66% |
| Mg–I | 2.920 | 1 | 0.0048 | 0.0063 | 0.0100 | 0.0142 | 0.0208 | 0.0275 | 65% |
| Mg–I | 2.920 | 1 | 0.0051 | 0.0071 | 0.0116 | 0.0166 | 0.0243 | 0.0322 | 67% |
| Mg–I | 2.921 | 1 | 0.0052 | 0.0071 | 0.0116 | 0.0167 | 0.0245 | 0.0324 | 68% |
| Mg–I | 2.921 | 1 | 0.0051 | 0.0071 | 0.0116 | 0.0167 | 0.0245 | 0.0324 | 68% |
| Mg–I | 2.921 | 1 | 0.0052 | 0.0071 | 0.0116 | 0.0167 | 0.0244 | 0.0323 | 67% |
| Mg–I | 2.923 | 1 | 0.0048 | 0.0064 | 0.0103 | 0.0146 | 0.0214 | 0.0283 | 66% |
| Mg–I | 2.924 | 1 | 0.0048 | 0.0064 | 0.0103 | 0.0146 | 0.0214 | 0.0282 | 65% |
| Te–I | 2.744 | 1 | 0.0015 | 0.0018 | 0.0028 | 0.0040 | 0.0058 | 0.0076 | 89% |
| Te–I | 2.744 | 1 | 0.0015 | 0.0018 | 0.0028 | 0.0040 | 0.0058 | 0.0076 | 90% |
| Te–I | 2.745 | 1 | 0.0015 | 0.0018 | 0.0028 | 0.0040 | 0.0058 | 0.0077 | 91% |
| Te–I | 2.745 | 1 | 0.0015 | 0.0018 | 0.0028 | 0.0040 | 0.0058 | 0.0076 | 90% |
| Te–I | 2.939 | 1 | 0.0020 | 0.0029 | 0.0050 | 0.0072 | 0.0106 | 0.0141 | 83% |
| Te–I | 2.940 | 1 | 0.0020 | 0.0029 | 0.0050 | 0.0072 | 0.0106 | 0.0141 | 83% |
| Te–I | 2.943 | 1 | 0.0020 | 0.0029 | 0.0050 | 0.0073 | 0.0107 | 0.0142 | 82% |
| Te–I | 2.943 | 1 | 0.0020 | 0.0029 | 0.0050 | 0.0073 | 0.0107 | 0.0142 | 82% |
| Te–I | 3.214 | 1 | 0.0026 | 0.0046 | 0.0082 | 0.0121 | 0.0180 | 0.0239 | 73% |
| Te–I | 3.214 | 1 | 0.0026 | 0.0045 | 0.0081 | 0.0118 | 0.0176 | 0.0234 | 72% |
| Te–I | 3.215 | 1 | 0.0026 | 0.0045 | 0.0081 | 0.0119 | 0.0176 | 0.0234 | 70% |
| Te–I | 3.215 | 1 | 0.0026 | 0.0046 | 0.0082 | 0.0121 | 0.0179 | 0.0238 | 71% |

Where a shell is narrow, a measurement sees its thermal σ² and the static variance of its lengths added together. By kind, and split at any gap of over 0.2 Å, these are:

| Pair | Contacts in the primitive cell | Mean length (Å) | Static variance (Å²) | Thermal σ² at 20 K (Å²) | At 300 K | Range of lengths (Å) | Range of σ² at 300 K |
| --- | --- | --- | --- | --- | --- | --- | --- |
| Mg–I | 36 | 2.905 | 0.0002 | 0.0047 | 0.0137 | 2.861 to 2.924 | 0.0118 to 0.0167 |
| Te–I from 2.74 Å | 8 | 2.843 | 0.0097 | 0.0018 | 0.0056 | 2.744 to 2.943 | 0.0040 to 0.0073 |
| Te–I from 3.21 Å | 4 | 3.215 | 0.0000 | 0.0026 | 0.0120 | 3.214 to 3.215 | 0.0118 to 0.0121 |

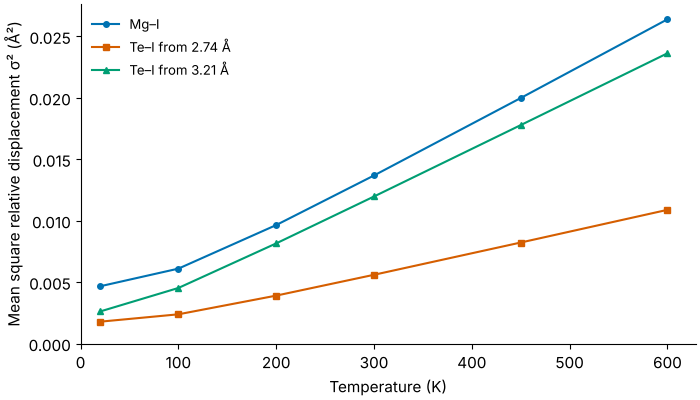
The mean σ² of each kind of near contact in S5. A stiff bond has a small value that rises slowly.

#### Pair distribution

Every pair within 13.5 Å adds a Gaussian of variance σ² at its distance. With ρᵢⱼ(r) the pairs of two elements per Å and per atom, each counted from both of its atoms, ρ the atoms per Å³ and w an element's weight, G(r) = Σ wᵢ·wⱼ·ρᵢⱼ(r)/(⟨w⟩²·r) − 4πr·ρ. Here ρ = 1/36.075. For X-rays w is taken as the atomic number, and for neutrons it is the natural element's scattering length in pymatgen's table. At 300 K, in 1/Å²:

| r (Å) | X-rays | neutrons |
| --- | --- | --- |
| 1.20 | −0.42 | −0.42 |
| 1.30 | −0.45 | −0.45 |
| 1.40 | −0.49 | −0.49 |
| 1.50 | −0.52 | −0.52 |
| 1.60 | −0.56 | −0.56 |
| 1.70 | −0.59 | −0.59 |
| 1.80 | −0.63 | −0.63 |
| 1.90 | −0.66 | −0.66 |
| 2.00 | −0.70 | −0.70 |
| 2.10 | −0.73 | −0.73 |
| 2.20 | −0.77 | −0.77 |
| 2.30 | −0.80 | −0.80 |
| 2.40 | −0.84 | −0.84 |
| 2.50 | −0.87 | −0.86 |
| 2.60 | −0.80 | −0.74 |
| 2.70 | 0.04 | 0.33 |
| 2.80 | 0.50 | 1.71 |
| 2.90 | 0.60 | 2.47 |
| 3.00 | 0.21 | 1.47 |
| 3.10 | −0.47 | −0.08 |
| 3.20 | −0.61 | −0.64 |
| 3.30 | −0.82 | −0.89 |
| 3.40 | −1.08 | −1.10 |
| 3.50 | −1.19 | −1.20 |
| 3.60 | −1.19 | −1.21 |
| 3.70 | −1.04 | −1.11 |
| 3.80 | −0.43 | −0.67 |
| 3.90 | 1.19 | 0.56 |
| 4.00 | 3.78 | 2.59 |
| 4.10 | 5.62 | 4.11 |
| 4.20 | 5.01 | 3.70 |
| 4.30 | 2.75 | 1.91 |
| 4.40 | 0.65 | 0.19 |
| 4.50 | −0.60 | −0.83 |
| 4.60 | −1.14 | −1.24 |
| 4.70 | −1.30 | −1.29 |
| 4.80 | −1.25 | −1.06 |
| 4.90 | −1.08 | −0.60 |
| 5.00 | −0.92 | −0.16 |
| 5.10 | −0.89 | −0.09 |
| 5.20 | −1.03 | −0.43 |
| 5.30 | −1.22 | −0.86 |
| 5.40 | −1.31 | −1.10 |
| 5.50 | −1.19 | −1.05 |
| 5.60 | −0.76 | −0.77 |
| 5.70 | −0.08 | −0.35 |
| 5.80 | 0.49 | −0.06 |
| 5.90 | 0.42 | −0.21 |
| 6.00 | −0.26 | −0.75 |
| 6.10 | −0.96 | −1.20 |
| 6.20 | −1.27 | −1.23 |
| 6.30 | −1.18 | −0.69 |
| 6.40 | −0.80 | 0.29 |
| 6.50 | −0.40 | 1.14 |
| 6.60 | −0.21 | 1.25 |
| 6.70 | −0.20 | 0.73 |
| 6.80 | 0.01 | 0.30 |
| 6.90 | 0.84 | 0.58 |
| 7.00 | 2.39 | 1.58 |
| 7.10 | 3.85 | 2.60 |
| 7.20 | 4.05 | 2.66 |
| 7.30 | 2.69 | 1.53 |
| 7.40 | 0.71 | −0.04 |
| 7.50 | −0.86 | −1.25 |
| 7.60 | −1.61 | −1.79 |
| 7.70 | −1.62 | −1.73 |
| 7.80 | −1.18 | −1.27 |
| 7.90 | −0.60 | −0.68 |
| 8.00 | −0.08 | −0.13 |

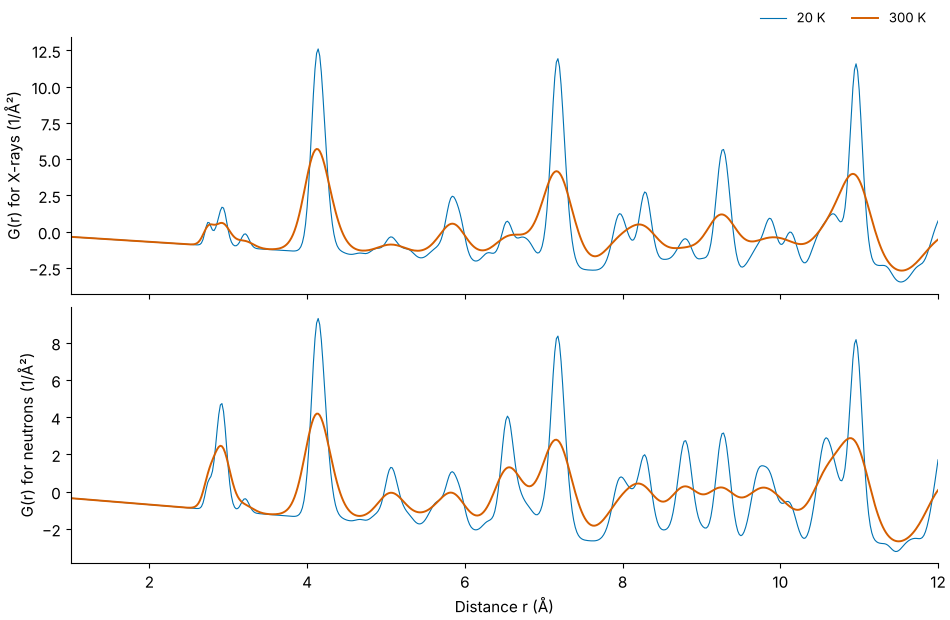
The reduced pair distribution function of S5 at 20 and 300 K, weighted for X-rays and for neutrons. The peaks' widths come from harmonic vibration alone, with no instrument's blur.

#### Kinetic energies and isotopes

An atom's kinetic energy K is half of its share of every mode's energy, and its mean force constant is its mass times its mean square angular frequency. K exceeds the classical 3kT/2 by an amount that, when hot, goes as the force constant over the mass, so among one element's sites the stiffest draws the heavy isotopes most. Modes too soft to count elsewhere are given their classical energy here. For a nominal isotope one unit heavier than the element's mean mass m, whether or not it has one, ln β = (K/kT − 3/2)/(m + 1), to first order in the mass. For the first site below at 300 K that is (41.749/25.852 − 1.5)/(24.30 + 1) = 4.54×10⁻³. Between two phases at equilibrium the difference of their 1000 ln β is the vibrational part of the fractionation, per thousand. In the heaviest elements the nucleus's size matters more.

| Element | Atoms | Nearest neighbour (Å) | K at 20 K (meV) | K at 300 K | K at 600 K | Force constant (N/m) | 1000 ln β at 300 K | At 600 K |
| --- | --- | --- | --- | --- | --- | --- | --- | --- |
| Mg | 1 | 2.896 | 18.140 | 41.749 | 79.062 | 58 | 4.54 | 1.15 |
| Mg | 1 | 2.897 | 18.240 | 41.779 | 79.077 | 59 | 4.59 | 1.16 |
| Mg | 1 | 2.895 | 18.212 | 41.771 | 79.073 | 59 | 4.57 | 1.16 |
| Mg | 1 | 2.898 | 18.177 | 41.761 | 79.068 | 59 | 4.56 | 1.16 |
| Mg | 1 | 2.861 | 17.657 | 41.609 | 78.990 | 55 | 4.33 | 1.10 |
| Mg | 1 | 2.895 | 18.083 | 41.730 | 79.052 | 58 | 4.51 | 1.14 |
| Te | 1 | 2.744 | 11.453 | 40.136 | 78.240 | 139 | 0.41 | 0.10 |
| Te | 1 | 2.744 | 11.455 | 40.136 | 78.241 | 139 | 0.41 | 0.10 |
| I | 1 | 2.895 | 7.713 | 39.361 | 77.849 | 59 | 0.18 | 0.04 |
| I | 1 | 2.902 | 7.655 | 39.349 | 77.843 | 58 | 0.17 | 0.04 |
| I | 1 | 2.745 | 6.917 | 39.320 | 77.828 | 55 | 0.16 | 0.04 |
| I | 1 | 2.903 | 7.584 | 39.336 | 77.836 | 56 | 0.17 | 0.04 |
| I | 1 | 2.920 | 7.099 | 39.280 | 77.808 | 51 | 0.15 | 0.04 |
| I | 1 | 2.864 | 7.307 | 39.282 | 77.809 | 51 | 0.15 | 0.04 |
| I | 1 | 2.921 | 7.100 | 39.280 | 77.808 | 51 | 0.15 | 0.04 |
| I | 1 | 2.921 | 7.073 | 39.279 | 77.808 | 51 | 0.15 | 0.04 |
| I | 1 | 2.903 | 7.598 | 39.339 | 77.838 | 57 | 0.17 | 0.04 |
| I | 1 | 2.745 | 6.918 | 39.320 | 77.828 | 55 | 0.16 | 0.04 |
| I | 1 | 2.744 | 6.857 | 39.317 | 77.827 | 55 | 0.16 | 0.04 |
| I | 1 | 2.921 | 7.077 | 39.280 | 77.808 | 51 | 0.15 | 0.04 |
| I | 1 | 2.900 | 7.650 | 39.349 | 77.843 | 58 | 0.17 | 0.04 |
| I | 1 | 2.861 | 7.275 | 39.279 | 77.807 | 51 | 0.15 | 0.04 |
| I | 1 | 2.744 | 6.855 | 39.317 | 77.827 | 55 | 0.16 | 0.04 |
| I | 1 | 2.911 | 7.523 | 39.326 | 77.831 | 55 | 0.17 | 0.04 |
| I | 1 | 2.912 | 7.512 | 39.325 | 77.831 | 55 | 0.17 | 0.04 |
| I | 1 | 2.895 | 7.712 | 39.361 | 77.849 | 59 | 0.18 | 0.04 |
| I | 1 | 2.901 | 7.673 | 39.352 | 77.844 | 58 | 0.17 | 0.04 |
| I | 1 | 2.898 | 7.694 | 39.359 | 77.848 | 59 | 0.18 | 0.04 |

### Limits

As a test, six supercells were drawn from the harmonic phonons' own distribution of displacements, with zero-point motion. This is the rms force that the harmonic constants miss in them, as a share of the whole, at the first of 100, 300 and 600 K where it passes 40%. A large share need not shift an element's mean frequency much.

| T (K) | All atoms of S5 | Mg | Te | I |
| --- | --- | --- | --- | --- |
| 600 | 45% | 53% | 34% | 43% |

The motion is harmonic, so the peaks are symmetric. These values have no error bar of their own. With the force constants interpolated between the supercell's own wave vectors, S5 has imaginary modes down to 0.19i THz, which are left out of any sum that meets them. At q = (0, 0, 1/2) in the conventional cell's reciprocal axes, interpolation gives 0.19i THz, and a supercell that holds that wave vector gives 0.33 THz. So that mode is an artefact of the interpolation. In S5 45% of the rms force at 600 K isn't harmonic, so its values at that temperature and above are rough. No separate long-range electric term is added to the phonons, so the splitting of longitudinal from transverse optical modes is missing at Γ and rough near it.

## Optical properties of Mg3TeI10 in polymorph S5

It is one ordered structure, in space group P1.

#### Set-up

The cell has 28 atoms, and these vectors in Å, which fix the axes x, y and z and all fractional coordinates: a₁ = (7.2226, 0.0001, -0.0013); a₂ = (-3.6101, 10.4371, 0.0023); a₃ = (-1.1978, -2.0887, 13.7857). The ground state is that of r²SCAN+rVV10 in VASP, at 600 eV on a 4×3×2 mesh, with 164 valence electrons.

```
       N       E                     dE             d eps       ncg     rms          rms(c)
DAV:   1    -0.584853123314E+03   -0.58485E+03   -0.58737E+00  3465   0.731E+00    0.544E+00
DAV:   2    -0.584671932076E+03    0.18119E+00   -0.56376E-01  3780   0.197E+00    0.642E+00
DAV:   3    -0.584670505880E+03    0.14262E-02   -0.69291E-02  4395   0.541E-01    0.506E+00
DAV:   4    -0.584649239448E+03    0.21266E-01   -0.48396E-02  3795   0.561E-01    0.118E+00
DAV:   5    -0.584650476817E+03   -0.12374E-02   -0.15686E-02  4035   0.255E-01    0.484E-01
DAV:   6    -0.584650342349E+03    0.13447E-03   -0.49758E-04  4245   0.558E-02    0.403E-01
DAV:   7    -0.584650186556E+03    0.15579E-03   -0.39350E-04  4215   0.520E-02    0.127E-01
DAV:   8    -0.584650200530E+03   -0.13974E-04   -0.35393E-04  4020   0.410E-02    0.107E-01
DAV:   9    -0.584650194064E+03    0.64665E-05   -0.40278E-05  3780   0.171E-02
   1 F= -.58465019E+03 E0= -.58465019E+03  d E =-.184872E-15
```

Its density was then held while many empty bands were found on other meshes. ε₂ is the sum of the squared dipoles of all the vertical transitions at each energy, integrated by tetrahedra, and ε₁ follows from it by the Kramers–Kronig relation. This treats electrons and holes as independent, so it has no excitons, no local fields and no transitions that need a phonon. These are the optical run's main settings.

```
ENCUT = 600
NBANDS = 372
ISMEAR = -5
SIGMA = 0.03
METAGGA = R2SCAN
LUSE_VDW = True
BPARAM = 11.95
CPARAM = 0.0093
ICHARG = 11
LOPTICS = True
OMEGAMAX = 120
NEDOS = 12001
CSHIFT = 1e-06
```

#### Convergence

On the 3×2×2 mesh VASP's real part begins with the static tensor:

```
  frequency dependent      REAL DIELECTRIC FUNCTION (independent particle, no local field effects) density-density
     E(ev)        X           Y           Z          XY          YZ          ZX
    0.000000    6.480001    6.018086    5.926477   -0.015639   -0.004860    0.163705
```

On the 4×3×2 mesh VASP's real part begins with the static tensor:

```
  frequency dependent      REAL DIELECTRIC FUNCTION (independent particle, no local field effects) density-density
     E(ev)        X           Y           Z          XY          YZ          ZX
    0.000000    6.480428    6.002330    5.913128   -0.003071   -0.003464    0.165098
```

| Mesh | Distinct points | Bands | Complete to (eV) | Least direct gap (eV) | ε₁(0) along x | Along y | Along z | Mean |
| --- | --- | --- | --- | --- | --- | --- | --- | --- |
| 3×2×2 | 8 | 390 | 23.97 | 2.182 | 6.480 | 6.018 | 5.926 | 6.142 |
| 4×3×2 | 14 | 420 | 25.42 | 2.158 | 6.480 | 6.002 | 5.913 | 6.132 |

A run is complete up to its top band's lowest level, measured from the valence top. VASP rounds the number of bands up to suit its processors, so two meshes can have unlike numbers. The finer mesh is the one used from here on. As a check, the static limit was also summed directly from the dipoles at the mesh's points, as ε = 1 + (8π e²/V) Σ w r²/ΔE, where r² is the squared dipole as a mean over x, y and z, with e² = 14.400 eV Å, V = 1039.21 Å³ and w each point's weight with its spins. That gives 6.131, against 6.132 from VASP. Up to 21 eV, where both runs are complete, this sum is 6.121 on the coarser mesh and 6.116 on the finer. The table shows how this sum and the oscillator strengths build up with the transitions' energy.

| Up to (eV) | ε₁(0) so far | Electrons' worth of strength |
| --- | --- | --- |
| 3 | 2.344 | 6.86 |
| 4 | 3.270 | 14.85 |
| 5 | 3.431 | 17.22 |
| 6 | 3.723 | 24.15 |
| 7 | 4.288 | 42.41 |
| 8 | 4.977 | 71.60 |
| 9 | 5.421 | 95.56 |
| 10 | 5.650 | 111.04 |
| 12 | 5.907 | 133.91 |
| 14 | 6.008 | 146.48 |
| 16 | 6.061 | 155.48 |
| 18 | 6.092 | 162.03 |
| 20 | 6.110 | 166.88 |
| 22 | 6.120 | 170.36 |
| 24 | 6.126 | 172.76 |
| 26 | 6.130 | 174.45 |
| 28 | 6.131 | 175.03 |
| 30 | 6.131 | 175.15 |
| all | 6.131 | 175.23 |

A complete set of bands would give about the cell's 164 electrons, so 0 are missing, all in transitions above 25.42 eV. One electron's strength at the energy ΔE adds (4π e² ħ²/mV)/ΔE² = 1.33 eV²/ΔE² to the static permittivity. So the permittivity here is too low, by at most 0 × 1.33/25.42² = 0.00, and by less as far as those transitions lie higher.

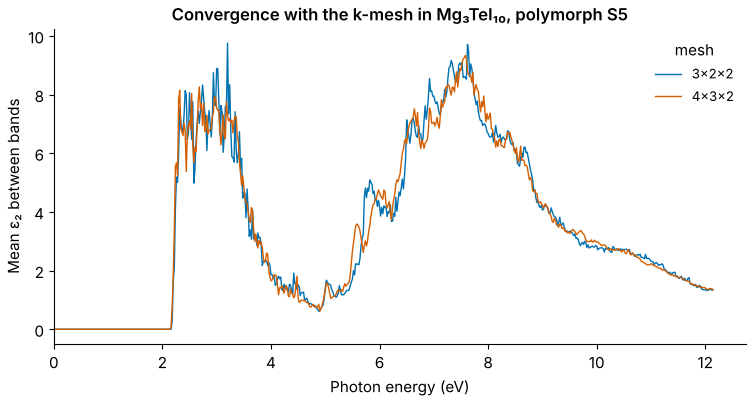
The mean ε₂ of transitions between bands on each k-mesh, as calculated, with no shift and no further smoothing.

#### The gap

The band edges were sought on the finer mesh and in a further run at the held density, at Γ and at the band edges' own points. These are VASP's levels in eV round the gap, where the edges and the least direct gap lie.

```
 k-point     2 :       0.0000    0.0000    0.0000
  band No.  band energies     occupation
     81       2.0510      2.00000
     82       2.1154      2.00000
     83       4.3160      0.00000
     84       4.3270      0.00000
 k-point     1 :       0.2500    0.0000    0.0000
  band No.  band energies     occupation
     81       2.0363      2.00000
     82       2.0760      2.00000
     83       4.2342      0.00000
     84       4.3126      0.00000
```

So r²SCAN+rVV10 has the valence top at Γ and the conduction bottom at (0.25, 0, 0), and its gap is 4.2342 − 2.1154 = 2.119 eV. The least direct gap is 2.158 eV, at (0.25, 0, 0).

A semilocal functional tends to make gaps too narrow, so the levels were calculated again in the hybrid HSE06. A gap needs fewer k-points than a spectrum does. It was run at 500 eV on a 3×2×2 mesh, with the band edges' own points added at no weight where the mesh lacks them. r²SCAN was run first with the same settings and no rVV10, to give the starting orbitals and a gap to compare with.

```
 k-point     1 :       0.0000    0.0000    0.0000
  band No.  band energies     occupation
     81       2.0521      2.00000
     82       2.1158      2.00000
     83       4.3226      0.00000
     84       4.3337      0.00000
 k-point     6 :       0.3333    0.0000    0.5000
  band No.  band energies     occupation
     81       1.9934      2.00000
     82       2.0430      2.00000
     83       4.2322      0.00000
     84       4.3408      0.00000
 k-point     9 :       0.2500    0.0000    0.0000
  band No.  band energies     occupation
     81       2.0373      2.00000
     82       2.0766      2.00000
     83       4.2417      0.00000
     84       4.3194      0.00000
```

Its gap is 4.2322 − 2.1158 = 2.116 eV, and its least direct gap among these few points 2.165 eV. The hybrid then took these settings and cycles.

```
ENCUT = 500
NBANDS = 100
GGA = PE
LHFCALC = True
HFSCREEN = 0.20787
PRECFOCK = Fast
```

```
       N       E                     dE             d eps       ncg     rms          rms(c)
DAV:   1    -0.795784310018E+02   -0.79578E+02   -0.32205E+00  1980   0.684E+00    0.846E-01
DAV:   2    -0.796070793011E+02   -0.28648E-01   -0.18013E-01  2680   0.112E+00    0.760E-01
DAV:   3    -0.796023672259E+02    0.47121E-02   -0.90146E-03  2640   0.288E-01    0.586E-01
DAV:   4    -0.795998961317E+02    0.24711E-02   -0.39004E-03  2320   0.155E-01    0.434E-01
DAV:   5    -0.795989005273E+02    0.99560E-03   -0.15842E-03  1900   0.979E-02    0.326E-01
DAV:   6    -0.795984103971E+02    0.49013E-03   -0.50699E-04  1260   0.621E-02    0.246E-01
DAV:   7    -0.795981596777E+02    0.25072E-03   -0.29942E-04  1300   0.496E-02
   1 F= -.79598160E+02 E0= -.79598160E+02  d E =-.646440E-21
```

These are its levels at every point that was run.

```
 k-point     1 :       0.0000    0.0000    0.0000
  band No.  band energies     occupation
     81       1.6455      2.00000
     82       1.7965      2.00000
     83       4.4496      0.00000
     84       4.4694      0.00000
 k-point     2 :       0.3333    0.0000    0.0000
  band No.  band energies     occupation
     81       1.6549      2.00000
     82       1.7358      2.00000
     83       4.3897      0.00000
     84       4.4718      0.00000
 k-point     3 :       0.0000    0.5000    0.0000
  band No.  band energies     occupation
     81       1.6375      2.00000
     82       1.6949      2.00000
     83       4.4103      0.00000
     84       4.4593      0.00000
 k-point     4 :       0.3333    0.5000    0.0000
  band No.  band energies     occupation
     81       1.6395      2.00000
     82       1.6525      2.00000
     83       4.4308      0.00000
     84       4.5241      0.00000
 k-point     5 :       0.0000    0.0000    0.5000
  band No.  band energies     occupation
     81       1.6506      2.00000
     82       1.7944      2.00000
     83       4.4419      0.00000
     84       4.4791      0.00000
 k-point     6 :       0.3333    0.0000    0.5000
  band No.  band energies     occupation
     81       1.6398      2.00000
     82       1.7190      2.00000
     83       4.3707      0.00000
     84       4.4791      0.00000
 k-point     7 :       0.0000    0.5000    0.5000
  band No.  band energies     occupation
     81       1.5725      2.00000
     82       1.6985      2.00000
     83       4.4335      0.00000
     84       4.4483      0.00000
 k-point     8 :       0.3333    0.5000    0.5000
  band No.  band energies     occupation
     81       1.5902      2.00000
     82       1.6484      2.00000
     83       4.4258      0.00000
     84       4.5181      0.00000
 k-point     9 :       0.2500    0.0000    0.0000
  band No.  band energies     occupation
     81       1.6802      2.00000
     82       1.7355      2.00000
     83       4.3876      0.00000
     84       4.4529      0.00000
```

The valence top lies at Γ and the conduction bottom at (0.333, 0, 0.5), so the gap is 4.3707 − 1.7965 = 2.574 eV. Among these points the least direct gap is 2.647 eV, at (0, 0, 0.5). At the same settings the hybrid thus changes the gap by +0.458 eV. Those settings, with no rVV10, a lower cutoff and fewer points, take the gap from r²SCAN+rVV10's 2.119 to 2.116 eV, which no error bar here covers. Against the gap of the spectrum's own bands, HSE06's lies 2.5742 − 2.1188 = 0.4554 eV higher. Moving all their empty levels up by that puts their least direct gap at 2.158 + 0.455 = 2.61 eV.

For an error bar both were run again on a 2×1×1 mesh. First r²SCAN, then HSE06:

```
 k-point     1 :       0.0000    0.0000    0.0000
  band No.  band energies     occupation
     81       2.0566      2.00000
     82       2.1208      2.00000
     83       4.3235      0.00000
     84       4.3344      0.00000
 k-point     3 :       0.2500    0.0000    0.0000
  band No.  band energies     occupation
     81       2.0393      2.00000
     82       2.0811      2.00000
     83       4.2420      0.00000
     84       4.3212      0.00000
```

```
 k-point     1 :       0.0000    0.0000    0.0000
  band No.  band energies     occupation
     81       1.6432      2.00000
     82       1.7934      2.00000
     83       4.4561      0.00000
     84       4.4763      0.00000
 k-point     3 :       0.2500    0.0000    0.0000
  band No.  band energies     occupation
     81       1.6768      2.00000
     82       1.7356      2.00000
     83       4.3910      0.00000
     84       4.4535      0.00000
```

Here the gaps are 4.2420 − 2.1208 = 2.121 eV and 4.3910 − 1.7934 = 2.598 eV, so the hybrid's change is +0.476 eV. HSE06's gaps on the two meshes differ by |2.5742 − 2.5976| = 0.0234 eV.

Heavy atoms' orbitals make up part of the band edges, so r²SCAN was also run with spinors and spin–orbit coupling, self-consistently on a 2×1×1 mesh with the band edges' own points added. Without the coupling it gave edges that are already printed above. These are the edges with it, where each level holds one electron.

```
 k-point     1 :       0.0000    0.0000    0.0000
  band No.  band energies     occupation
    161       2.3194      1.00000
    162       2.3194      1.00000
    163       2.3863      1.00000
    164       2.3863      1.00000
    165       4.1437      0.00000
    166       4.1437      0.00000
    167       4.2871      0.00000
    168       4.2871      0.00000
```

The gap goes from 4.2420 − 2.1208 = 2.121 eV to 4.1437 − 2.3863 = 1.757 eV, a change of -0.364 eV. Added to HSE06's gap, that gives 2.21 eV. The spectrum below leaves the coupling out.

#### Which transitions are allowed

A transition's oscillator strength along an axis is f = ΔE |r|² / (ħ²/2m), with r the dipole between its two states, read from VASP's file WAVEDER. It is added up over degenerate levels, for one spin. ħ²/2m is 3.810 eV Å². Here and below, physical constants are CODATA's. V1 is the highest filled band and C1 the lowest empty one. Here a transition counts as allowed if f reaches 0.05 along some axis, as forbidden if it stays under 0.001, and as weak in between. These are the lowest at the points of the further run, among those from at most the 11 highest filled bands to at most the 7 lowest empty ones, with r²SCAN+rVV10's own energies.

At (0.25, 0, 0):

| ΔE (eV) | From | To | r² along x, y, z (Å²) | f along x | f along y | f along z | Kind |
| --- | --- | --- | --- | --- | --- | --- | --- |
| 2.158 | V1 (I p 99%) | C1 (I p 48% and Te p 43%) | 0.0076, 0.0325, 0.0076 | 0.0043 | 0.0184 | 0.0043 | weak |
| 2.198 | V2 (I p 93%) | C1 (I p 48% and Te p 43%) | 0.0217, 1.0009, 0.0059 | 0.0125 | 0.5774 | 0.0034 | allowed |
| 2.237 | V1 (I p 99%) | C2 (I p 48% and Te p 44%) | 0.0337, 0.1613, 0.0126 | 0.0198 | 0.0947 | 0.0074 | allowed |
| 2.276 | V2 (I p 93%) | C2 (I p 48% and Te p 44%) | 1.1020, 0.0618, 0.0795 | 0.6584 | 0.0369 | 0.0475 | allowed |
| 2.287 | V3 (I p 96%) | C1 (I p 48% and Te p 43%) | 0.2432, 0.4434, 0.0622 | 0.1460 | 0.2662 | 0.0374 | allowed |
| 2.303 | V4 (I p 97%) | C1 (I p 48% and Te p 43%) | 0.1838, 0.0023, 0.0214 | 0.1111 | 0.0014 | 0.0129 | allowed |
| 2.366 | V3 (I p 96%) | C2 (I p 48% and Te p 44%) | 0.1148, 0.0035, 0.0132 | 0.0713 | 0.0022 | 0.0082 | allowed |
| 2.381 | V4 (I p 97%) | C2 (I p 48% and Te p 44%) | 0.0700, 0.0355, 0.0006 | 0.0437 | 0.0222 | 0.0004 | weak |
| 2.417 | V1 (I p 99%) | C3 (I p 49% and Te p 43%) | 0.0454, 0.1544, 0.0253 | 0.0288 | 0.0979 | 0.0161 | allowed |
| 2.427 | V5 (I p 97%) | C1 (I p 48% and Te p 43%) | 0.4024, 0.0271, 0.0005 | 0.2563 | 0.0173 | 0.0003 | allowed |
| 2.457 | V2 (I p 93%) | C3 (I p 49% and Te p 43%) | 0.1211, 0.0124, 0.2761 | 0.0781 | 0.0080 | 0.1780 | allowed |
| 2.505 | V5 (I p 97%) | C2 (I p 48% and Te p 44%) | 0.0230, 0.0666, 0.0009 | 0.0151 | 0.0438 | 0.0006 | weak |

At Γ:

| ΔE (eV) | From | To | r² along x, y, z (Å²) | f along x | f along y | f along z | Kind |
| --- | --- | --- | --- | --- | --- | --- | --- |
| 2.201 | V1 (I p 94%) | C1 (I p 48% and Te p 45%) | 0.7073, 0.0073, 0.0070 | 0.4085 | 0.0042 | 0.0040 | allowed |
| 2.212 | V1 (I p 94%) | C2 (I p 48% and Te p 44%) | 0.0005, 0.0032, 0.0012 | 0.0003 | 0.0019 | 0.0007 | weak |
| 2.220 | V1 (I p 94%) | C3 (I p 48% and Te p 45%) | 0.7719, 0.0001, 0.0184 | 0.4497 | 0.0000 | 0.0107 | allowed |
| 2.265 | V2 (I p 99%) | C1 (I p 48% and Te p 45%) | 0.1321, 0.1422, 0.0091 | 0.0785 | 0.0846 | 0.0054 | allowed |
| 2.276 | V2 (I p 99%) | C2 (I p 48% and Te p 44%) | 0.0608, 0.3860, 0.0078 | 0.0363 | 0.2306 | 0.0046 | allowed |
| 2.283 | V3 (I p 98%) | C1 (I p 48% and Te p 45%) | 0.0324, 0.0563, 0.0027 | 0.0194 | 0.0337 | 0.0016 | weak |
| 2.284 | V2 (I p 99%) | C3 (I p 48% and Te p 45%) | 0.0116, 0.0304, 0.0182 | 0.0069 | 0.0182 | 0.0109 | weak |
| 2.294 | V3 (I p 98%) | C2 (I p 48% and Te p 44%) | 0.0004, 0.0288, 0.0006 | 0.0003 | 0.0173 | 0.0004 | weak |
| 2.303 | V3 (I p 98%) | C3 (I p 48% and Te p 45%) | 0.0001, 0.1393, 0.0006 | 0.0001 | 0.0842 | 0.0004 | allowed |
| 2.312 | V4 (I p 98%) | C1 (I p 48% and Te p 45%) | 0.0158, 0.0016, 0.0001 | 0.0096 | 0.0010 | 0.0001 | weak |
| 2.323 | V4 (I p 98%) | C2 (I p 48% and Te p 44%) | 0.0000, 0.0167, 0.0019 | 0.0000 | 0.0102 | 0.0011 | weak |
| 2.332 | V4 (I p 98%) | C3 (I p 48% and Te p 45%) | 0.0006, 0.0087, 0.0002 | 0.0004 | 0.0053 | 0.0001 | weak |

The lowest transition, at (0.25, 0, 0), goes from I p 99% to I p 48% and Te p 43%. It is weak, with f = 0.018 along y. The lowest allowed one at the points listed lies 0.040 eV higher, at (0.25, 0, 0).

#### The spectrum

These are rows of VASP's imaginary part, every 0.1 eV and then every 0.5, on the 4×3×2 mesh, from just under the gap, before any shift.

```
  frequency dependent IMAGINARY DIELECTRIC FUNCTION (independent particle, no local field effects) density-density
     E(ev)      X         Y         Z        XY        YZ        ZX
    1.900000    0.000000    0.000000    0.000000    0.000000    0.000000    0.000000
    2.000000    0.000000    0.000000    0.000000    0.000000    0.000000    0.000000
    2.100000    0.000000    0.000000    0.000000    0.000000    0.000000    0.000000
    2.200000    2.350166    2.933760    0.075640   -0.743933   -0.123650    0.255013
    2.300000   14.482844    8.317063    1.473899    2.285870    0.135344    3.182093
    2.400000   16.217320    2.530704    2.309099    0.001250    0.077159    3.663864
    2.500000    9.004603    8.922589    3.858571    0.716733    0.013014    1.279977
    2.600000    6.470942    7.633838    4.913422    0.186267   -0.036603    0.973915
    2.700000    7.189344    5.565117    8.351364   -0.237159   -0.356662    2.358400
    2.800000    6.433960    6.359066    7.502221    0.435907    0.343972    1.499594
    2.900000    7.695897    4.513436    8.241846   -0.411030    0.028113    0.523122
    3.000000    7.462693    4.965218    8.855583    0.323271    0.258378    0.049181
    3.100000    7.692967    4.345411    8.690258   -0.368174   -0.172131    1.328461
    3.200000    7.902352    5.527038    7.532374   -0.191516    0.082064   -0.220893
    3.300000    7.260835    5.619544    7.182738   -0.373389    0.348469    0.137102
    3.400000    5.551811    6.234525    7.651735    0.355072   -0.609573   -0.262222
    3.500000    3.664591    5.101408    5.685333   -0.399809    0.247053   -1.171189
    3.600000    2.465246    4.251311    4.643509    0.016732   -0.021104   -0.677871
    3.700000    2.056352    3.172086    3.417229    0.035771   -0.155101   -0.517836
    3.800000    1.799690    3.292747    3.548310    0.115445    0.202611   -1.313387
    3.900000    1.414127    3.021791    2.549983   -0.109651    0.148108   -0.832346
    4.000000    1.103396    2.310892    1.545881    0.004033   -0.080661   -0.368929
    4.100000    1.027551    2.272007    2.206154    0.065044    0.043007   -0.493525
    4.200000    0.830793    1.093616    2.500407   -0.054772    0.062888   -0.236927
    4.300000    0.898239    1.275101    2.012449    0.013122   -0.089404   -0.421491
    4.400000    0.843371    1.432460    1.344077    0.092970   -0.076582   -0.303835
    4.500000    0.803008    1.249184    1.019384   -0.007671   -0.015708   -0.084040
    4.600000    0.925865    1.040031    0.938592    0.016271   -0.091874   -0.365300
    4.700000    0.927439    0.806268    0.831389    0.011752    0.041513   -0.159112
    4.800000    0.853610    0.915475    0.519789    0.007722    0.030517   -0.051190
    4.900000    0.665298    0.522196    0.645858    0.007779   -0.019417   -0.133238
    5.000000    1.179162    1.838575    1.049780    0.039530   -0.029028   -0.181739
    5.100000    1.093198    0.977378    1.053945   -0.011216   -0.046171   -0.035168
    5.200000    1.028154    0.852420    1.695556   -0.016088    0.000243   -0.188388
    5.300000    1.562252    0.998215    1.523359   -0.074386    0.048669   -0.113633
    5.400000    1.608259    1.458377    1.495670   -0.001210    0.000739    0.029994
    5.500000    3.251418    3.091582    1.638206   -0.241165    0.097713    0.051450
    5.600000    3.532983    5.428778    1.705620    0.396538   -0.041761   -0.156338
    5.700000    3.032839    3.146731    1.580383    0.285026   -0.002910    0.026650
    5.800000    3.767762    4.355137    1.918332    0.111170   -0.002809    0.059695
    5.900000    5.672107    5.212415    1.859448   -0.183279   -0.021212    0.301384
    6.000000    6.691757    5.251510    2.024037   -0.119565   -0.090022   -0.047894
    6.100000    5.933850    5.490079    2.901721   -0.606610    0.156928   -0.625156
    6.200000    4.390126    4.161160    3.319203    0.277630   -0.168967   -0.372382
    6.300000    5.024954    4.600436    5.115149   -0.276171    0.302419   -0.313704
    6.400000    6.188694    5.415218    5.380696   -0.351191    0.102862   -0.412989
    6.500000    6.626234    6.532652    5.455500    0.292414   -0.009396   -0.725072
    6.600000    7.852510    7.032873    6.699107    0.202846   -0.150454    0.070722
    6.700000    7.253706    8.358437    7.819205    0.093041   -0.079512   -1.071783
    6.800000    5.212487    7.115608    6.604581    0.274909   -0.097386   -0.338692
    6.900000    6.262447    6.915685    7.111557    0.239235    0.097947   -0.059424
    7.000000    6.504413    7.199244    7.982194    0.151980    0.403320   -0.176530
    7.100000    6.140043    6.776481    7.525033    0.162190   -0.266210    0.174970
    7.200000    6.930100    7.853157    8.255396   -0.354672   -0.063982    0.109728
    7.300000    7.982624    7.670515    8.619781   -0.248579   -0.158114   -0.000584
    7.400000    8.825725    8.090945    8.783430    0.272987    0.262441    0.648056
    7.500000    8.513242    7.887539    9.760350    0.245615    0.246761    0.466546
    7.600000    8.573034    8.369904   10.354476   -0.258598    0.236055    0.533863
    7.700000    8.615351    7.283449    8.649680   -0.150439    0.014312    0.118070
    7.800000    7.890749    7.416715    8.756967   -0.049141   -0.218671   -0.304517
    7.900000    7.016423    7.236849    8.133226    0.070474   -0.081216   -0.096324
    8.000000    6.690098    6.823649    7.655384   -0.303222    0.152053   -0.289488
    8.100000    6.324694    6.064937    7.398422   -0.068244    0.035350    0.160035
    8.200000    6.018773    6.026148    7.565850    0.504085   -0.239233    0.140461
    8.300000    5.726098    5.910620    6.932722   -0.217851    0.095196   -0.122886
    8.400000    6.270979    6.056871    7.748381    0.095472   -0.045905   -0.204985
    8.500000    5.550142    5.764683    6.737901   -0.064812    0.161909   -0.035546
    8.600000    5.409532    7.317032    6.328036    0.171837   -0.067087   -0.160246
    8.700000    5.243325    5.873678    5.684495    0.228981   -0.008145    0.109062
    8.800000    5.137152    5.130187    4.925158    0.089601   -0.006569    0.193490
    8.900000    4.454817    4.674254    4.877188   -0.073442   -0.035779   -0.145554
    9.000000    3.939861    4.253605    4.392954   -0.020589    0.069225    0.123876
    9.100000    4.050487    4.047128    4.401398    0.052916   -0.048702   -0.002131
    9.200000    3.366021    3.838154    3.720545    0.021472   -0.088139    0.119945
    9.300000    3.372202    3.620980    3.405110    0.056481   -0.025655    0.086777
    9.400000    3.452947    3.764804    3.132518   -0.052149    0.015039   -0.051907
    9.500000    3.139499    3.522050    3.095553   -0.035825    0.020554   -0.039937
    9.600000    3.408073    3.457505    3.099467    0.051095    0.070671   -0.270311
    9.700000    3.492498    3.549664    3.089147    0.022514   -0.058116   -0.204384
    9.800000    3.074269    3.261254    2.758215   -0.110349    0.066429   -0.112723
    9.900000    3.055588    3.371220    2.755742    0.020939    0.031161   -0.057628
   10.000000    3.010680    3.128466    2.756746    0.105252   -0.020463   -0.005372
   10.100000    2.820834    2.898479    2.789641    0.028143    0.025445   -0.049382
   10.200000    2.717732    2.839478    2.732539   -0.030221    0.044428   -0.056261
   10.300000    2.705693    2.772188    2.605483   -0.012180   -0.030459   -0.103876
   10.400000    2.817118    2.806917    2.663331   -0.084035   -0.033551   -0.094924
   10.500000    2.853900    2.714755    2.549175   -0.017166   -0.107077   -0.032869
   10.600000    2.848357    2.593578    2.583139   -0.014682   -0.085982   -0.048580
   10.700000    2.675747    2.443008    2.580515   -0.042053    0.017471    0.053720
   10.800000    2.439610    2.289956    2.437837   -0.013215    0.109341    0.117170
   10.900000    2.283247    2.211759    2.238930    0.030585    0.007921    0.042634
   11.000000    2.285371    2.245687    2.137578    0.001367   -0.015107    0.017913
   11.100000    2.326743    2.049221    2.033641   -0.051929   -0.080282    0.109311
   11.200000    2.135414    1.988444    1.920908    0.032556   -0.009027    0.005402
   11.300000    2.088409    1.972104    1.771552    0.040359    0.004933   -0.013994
   11.400000    1.884140    1.945432    1.728282    0.052651    0.030129    0.063506
   11.500000    1.805804    1.842779    1.636375   -0.022694    0.031366    0.040135
   11.600000    1.741959    1.751248    1.583967   -0.013889   -0.008666    0.033523
   11.700000    1.638215    1.660029    1.600260   -0.026435    0.041492   -0.032227
   11.800000    1.556945    1.494442    1.482633    0.016758    0.026636    0.021354
   11.900000    1.457109    1.421694    1.404557    0.027743    0.001416   -0.006574
   12.000000    1.417523    1.455192    1.361784    0.003437    0.014606   -0.041475
   12.100000    1.381795    1.423234    1.339627   -0.028574    0.001284    0.017322
   12.500000    1.065516    1.173923    1.107721   -0.002015    0.012898    0.039963
   13.000000    0.909453    0.934428    1.063199    0.002706    0.051924    0.008632
   13.500000    0.843238    0.842625    0.854060   -0.064817    0.002605   -0.001908
   14.000000    0.841742    0.829649    0.943918    0.018152   -0.015700   -0.050838
   14.500000    0.642467    0.642270    0.628893   -0.002338   -0.020177    0.018786
   15.000000    0.578622    0.574779    0.582218   -0.001830   -0.001071   -0.004152
   15.500000    0.540960    0.532686    0.528434   -0.004573    0.004730   -0.010041
   16.000000    0.508010    0.532430    0.481644    0.011304    0.020558   -0.016773
   16.500000    0.403343    0.420139    0.429924   -0.014803   -0.006041    0.016723
   17.000000    0.398891    0.408023    0.414794   -0.003417    0.012096    0.004380
   17.500000    0.333827    0.378223    0.359460    0.006182    0.002254    0.006691
   18.000000    0.351156    0.332677    0.353890    0.010326    0.001578   -0.003136
   18.500000    0.316093    0.292920    0.284998    0.006322   -0.001524    0.000021
   19.000000    0.250078    0.259541    0.254091   -0.003570    0.000865    0.002599
   19.500000    0.255954    0.231675    0.245141   -0.001999   -0.001089    0.008346
   20.000000    0.196843    0.209924    0.219053    0.000168    0.004016    0.007632
   20.500000    0.182955    0.189992    0.197740   -0.001888    0.000836    0.003947
   21.000000    0.179695    0.180939    0.172928   -0.000111   -0.003321   -0.005937
   21.500000    0.161707    0.149182    0.157533    0.003245    0.002895    0.002773
   22.000000    0.140740    0.135091    0.138282    0.000317    0.000308    0.000857
   22.500000    0.118654    0.124058    0.123153    0.001068   -0.002098   -0.000466
   23.000000    0.106595    0.114845    0.107235   -0.000803    0.001722   -0.002121
   23.500000    0.096916    0.094839    0.090815   -0.000085    0.000634    0.000092
   24.000000    0.087895    0.088477    0.087709   -0.000557   -0.001160    0.000843
   24.500000    0.075545    0.077010    0.079433    0.000101   -0.000909   -0.001206
```

Every transition under 30 eV was moved up by the 0.455 eV that brings the gap to HSE06's, with its dipole kept, and ε₁ was found again. That takes the mean static permittivity from 6.13 to 5.66, with principal values from 5.44 to 5.98.

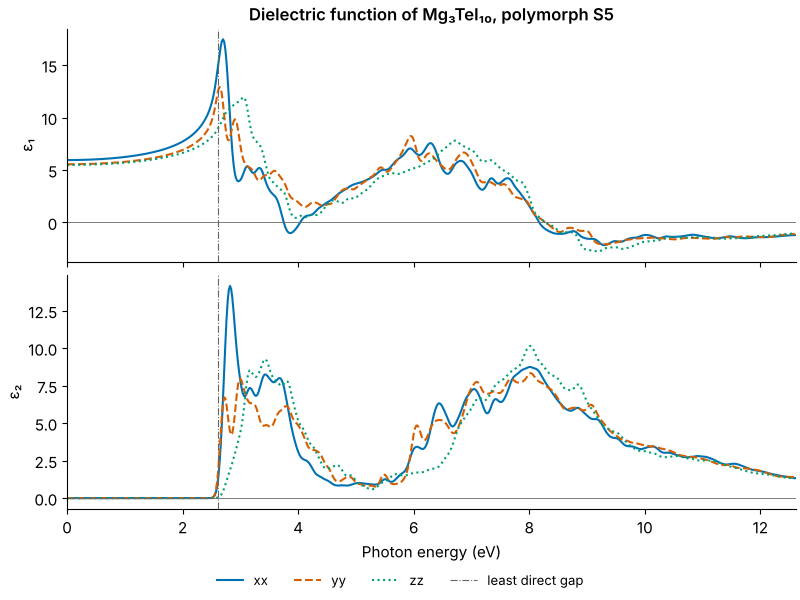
The real (top) and imaginary (bottom) diagonal parts of the dielectric tensor from independent transitions in r²SCAN+rVV10, moved up by 0.46 eV to HSE06's gap, smoothed by 0.05 eV.

The table gives the tensor that results, in the axes above, each value as a mean over 0.02 eV. The complex index is n + ik = √ε, the absorption coefficient is α = 4πk/λ, and the reflectance face on is |(√ε − 1)/(√ε + 1)|². In the table n, k and α are those of the mean of the tensor's diagonal, and R is the mean over its three principal polarisations.

| Energy (eV) | ε₁ xx | ε₁ yy | ε₁ zz | ε₁ xy | ε₁ xz | ε₁ yz | ε₂ xx | ε₂ yy | ε₂ zz | ε₂ xy | ε₂ xz | ε₂ yz | n | k | α (1/µm) | R (%) |
| --- | --- | --- | --- | --- | --- | --- | --- | --- | --- | --- | --- | --- | --- | --- | --- | --- |
| 0.0 | 5.94 | 5.55 | 5.48 | 0.00 | 0.13 | 0.00 | 0.00 | 0.00 | 0.00 | 0.00 | 0.00 | 0.00 | 2.378 | 0.000 | 0.00 | 16.6 |
| 0.5 | 6.01 | 5.60 | 5.53 | 0.00 | 0.14 | 0.00 | 0.00 | 0.00 | 0.00 | 0.00 | 0.00 | 0.00 | 2.390 | 0.000 | 0.00 | 16.8 |
| 1.0 | 6.24 | 5.78 | 5.69 | 0.00 | 0.16 | 0.00 | 0.00 | 0.00 | 0.00 | 0.00 | 0.00 | 0.00 | 2.430 | 0.000 | 0.00 | 17.4 |
| 1.5 | 6.71 | 6.15 | 6.01 | 0.00 | 0.20 | 0.00 | 0.00 | 0.00 | 0.00 | 0.00 | 0.00 | 0.00 | 2.508 | 0.000 | 0.00 | 18.5 |
| 1.7 | 7.01 | 6.38 | 6.21 | 0.00 | 0.24 | 0.00 | 0.00 | 0.00 | 0.00 | 0.00 | 0.00 | 0.00 | 2.556 | 0.000 | 0.00 | 19.1 |
| 1.8 | 7.20 | 6.53 | 6.33 | 0.00 | 0.26 | 0.00 | 0.00 | 0.00 | 0.00 | 0.00 | 0.00 | 0.00 | 2.585 | 0.000 | 0.00 | 19.5 |
| 1.9 | 7.43 | 6.70 | 6.46 | 0.00 | 0.28 | -0.01 | 0.00 | 0.00 | 0.00 | 0.00 | 0.00 | 0.00 | 2.620 | 0.000 | 0.00 | 20.0 |
| 2.0 | 7.71 | 6.90 | 6.62 | 0.00 | 0.32 | -0.01 | 0.00 | 0.00 | 0.00 | 0.00 | 0.00 | 0.00 | 2.660 | 0.000 | 0.00 | 20.5 |
| 2.1 | 8.05 | 7.16 | 6.81 | 0.00 | 0.36 | -0.01 | 0.00 | 0.00 | 0.00 | 0.00 | 0.00 | 0.00 | 2.709 | 0.000 | 0.00 | 21.2 |
| 2.2 | 8.48 | 7.48 | 7.03 | -0.01 | 0.41 | -0.01 | 0.00 | 0.00 | 0.00 | 0.00 | 0.00 | 0.00 | 2.768 | 0.000 | 0.00 | 22.0 |
| 2.3 | 9.05 | 7.90 | 7.31 | -0.01 | 0.49 | -0.01 | 0.00 | 0.00 | 0.00 | 0.00 | 0.00 | 0.00 | 2.843 | 0.000 | 0.00 | 22.9 |
| 2.4 | 9.86 | 8.49 | 7.65 | -0.01 | 0.60 | -0.01 | 0.00 | 0.00 | 0.00 | 0.00 | 0.00 | 0.00 | 2.944 | 0.000 | 0.00 | 24.2 |
| 2.5 | 11.15 | 9.46 | 8.10 | -0.03 | 0.78 | -0.02 | 0.00 | 0.00 | 0.00 | 0.00 | 0.00 | 0.00 | 3.093 | 0.000 | 0.00 | 26.0 |
| 2.6 | 14.00 | 11.89 | 8.77 | -0.17 | 1.19 | -0.04 | 0.00 | 0.00 | 0.00 | 0.00 | 0.00 | 0.00 | 3.399 | 0.000 | 0.00 | 29.3 |
| 2.7 | 18.61 | 11.75 | 9.95 | 1.18 | 2.13 | 0.19 | 6.03 | 10.48 | 0.23 | -0.85 | 0.50 | -0.09 | 3.741 | 0.746 | 20.41 | 35.2 |
| 2.8 | 11.27 | 6.20 | 10.65 | -1.03 | 1.01 | -0.01 | 14.75 | 3.95 | 1.71 | -0.31 | 2.72 | -0.10 | 3.237 | 1.051 | 29.82 | 31.6 |
| 2.9 | 3.25 | 11.43 | 11.47 | -0.36 | -1.64 | 0.08 | 10.20 | 4.25 | 2.57 | 0.15 | 1.88 | 0.22 | 3.091 | 0.917 | 26.97 | 33.7 |
| 3.0 | 3.88 | 6.11 | 11.30 | -0.35 | -0.36 | -0.23 | 8.25 | 9.72 | 4.95 | -0.40 | 0.21 | -0.28 | 2.960 | 1.290 | 39.22 | 33.5 |
| 3.1 | 6.48 | 5.06 | 13.03 | -0.11 | 0.55 | 0.01 | 6.45 | 6.98 | 7.80 | -0.38 | 1.06 | -0.34 | 3.084 | 1.148 | 36.06 | 31.6 |
| 3.2 | 4.26 | 5.11 | 8.56 | 0.43 | -1.14 | 0.33 | 7.21 | 6.30 | 7.84 | -0.26 | 1.81 | -0.26 | 2.763 | 1.288 | 41.78 | 30.6 |
| 3.3 | 5.18 | 3.34 | 7.77 | -0.78 | -1.66 | 0.19 | 6.45 | 5.73 | 7.89 | 0.03 | 1.32 | -0.04 | 2.650 | 1.262 | 42.22 | 29.5 |
| 3.4 | 4.86 | 4.72 | 6.74 | 0.25 | -1.18 | -0.05 | 8.54 | 4.61 | 9.36 | 0.25 | 0.60 | 0.24 | 2.711 | 1.383 | 47.67 | 30.5 |
| 3.5 | 3.20 | 3.90 | 3.59 | -0.20 | -0.94 | -0.44 | 8.13 | 5.14 | 8.61 | 0.43 | 0.28 | -0.06 | 2.416 | 1.509 | 53.51 | 30.6 |
| 3.6 | 2.67 | 4.89 | 3.41 | -0.33 | -1.36 | -0.03 | 7.02 | 5.12 | 7.54 | -0.54 | 0.01 | 0.03 | 2.363 | 1.388 | 50.64 | 29.2 |
| 3.7 | 1.42 | 3.99 | 2.95 | 0.05 | -1.29 | 0.15 | 8.27 | 5.87 | 7.30 | 0.00 | 0.06 | 0.07 | 2.287 | 1.562 | 58.59 | 31.5 |
| 3.8 | -1.08 | 3.38 | 2.86 | 0.52 | -1.67 | -0.48 | 6.54 | 6.65 | 8.60 | 0.34 | -0.05 | 0.06 | 2.143 | 1.695 | 65.27 | 34.9 |
| 3.9 | -1.13 | 2.16 | 0.55 | -0.34 | -1.41 | 0.34 | 4.21 | 4.98 | 6.44 | -0.17 | -1.19 | -0.49 | 1.698 | 1.535 | 60.68 | 33.0 |
| 4.0 | -0.37 | 1.97 | 0.55 | 0.23 | -0.58 | 0.10 | 2.91 | 5.12 | 4.95 | -0.17 | -0.61 | 0.43 | 1.597 | 1.354 | 54.91 | 27.5 |
| 4.1 | 0.62 | 1.61 | 0.82 | 0.14 | -0.65 | -0.05 | 2.71 | 4.48 | 5.17 | 0.21 | -0.63 | -0.29 | 1.622 | 1.270 | 52.76 | 23.7 |
| 4.2 | 0.46 | 1.81 | 0.75 | 0.04 | -0.78 | 0.34 | 2.48 | 2.90 | 3.42 | 0.24 | -0.86 | -0.22 | 1.433 | 1.024 | 43.57 | 19.8 |
| 4.3 | 0.98 | 1.79 | 0.35 | -0.13 | 0.08 | -0.09 | 1.50 | 3.29 | 3.34 | 0.08 | -1.24 | 0.28 | 1.404 | 0.966 | 42.08 | 15.7 |
| 4.4 | 1.38 | 1.34 | 0.75 | -0.04 | 0.41 | -0.28 | 1.59 | 3.13 | 2.57 | -0.37 | -0.69 | 0.15 | 1.387 | 0.876 | 39.06 | 14.3 |
| 4.5 | 1.96 | 1.95 | 1.91 | 0.11 | 0.06 | -0.06 | 1.29 | 1.97 | 2.06 | 0.12 | -0.37 | -0.11 | 1.511 | 0.587 | 26.78 | 9.2 |
| 4.6 | 2.31 | 1.75 | 2.25 | -0.07 | 0.19 | 0.02 | 0.84 | 1.09 | 1.76 | -0.09 | -0.26 | -0.06 | 1.506 | 0.408 | 19.03 | 6.8 |
| 4.7 | 2.83 | 2.73 | 1.95 | 0.06 | -0.11 | -0.05 | 0.72 | 0.94 | 2.12 | 0.01 | -0.38 | 0.11 | 1.629 | 0.387 | 18.44 | 8.5 |
| 4.8 | 3.09 | 3.46 | 1.95 | 0.06 | 0.15 | 0.01 | 0.82 | 1.28 | 1.41 | 0.01 | -0.41 | 0.05 | 1.717 | 0.341 | 16.59 | 8.9 |
| 4.9 | 3.55 | 3.45 | 2.78 | 0.02 | 0.38 | 0.03 | 0.80 | 1.32 | 1.57 | 0.00 | 0.00 | 0.07 | 1.836 | 0.334 | 16.60 | 10.1 |
| 5.0 | 3.76 | 3.32 | 2.39 | -0.01 | -0.20 | -0.02 | 1.06 | 0.81 | 1.02 | 0.00 | -0.23 | 0.02 | 1.797 | 0.268 | 13.58 | 9.0 |
| 5.1 | 3.85 | 3.66 | 2.79 | -0.01 | 0.16 | 0.07 | 1.00 | 0.94 | 0.87 | -0.06 | -0.39 | 0.05 | 1.870 | 0.250 | 12.94 | 9.9 |
| 5.2 | 4.18 | 4.17 | 3.14 | 0.05 | 0.14 | -0.01 | 0.96 | 0.72 | 0.65 | 0.01 | -0.10 | 0.04 | 1.967 | 0.197 | 10.37 | 11.0 |
| 5.3 | 4.48 | 4.35 | 3.81 | 0.00 | 0.05 | -0.05 | 0.84 | 0.86 | 0.54 | -0.05 | -0.07 | 0.01 | 2.061 | 0.181 | 9.73 | 12.3 |
| 5.4 | 4.89 | 5.41 | 4.32 | 0.00 | -0.01 | -0.04 | 0.91 | 0.76 | 0.86 | 0.00 | -0.26 | -0.02 | 2.216 | 0.190 | 10.40 | 14.6 |
| 5.5 | 5.00 | 4.72 | 4.37 | -0.05 | 0.17 | 0.02 | 1.47 | 1.92 | 1.21 | -0.01 | -0.10 | -0.07 | 2.195 | 0.350 | 19.51 | 15.0 |
| 5.6 | 5.22 | 5.09 | 4.83 | -0.02 | -0.01 | 0.06 | 1.01 | 0.93 | 1.41 | -0.01 | -0.12 | -0.04 | 2.260 | 0.246 | 13.98 | 15.5 |
| 5.7 | 5.99 | 5.84 | 4.44 | -0.01 | 0.13 | 0.04 | 1.36 | 0.99 | 1.65 | -0.05 | -0.22 | 0.02 | 2.346 | 0.284 | 16.42 | 16.8 |
| 5.8 | 6.37 | 6.69 | 4.76 | 0.04 | 0.21 | 0.00 | 1.82 | 1.05 | 1.53 | 0.01 | 0.03 | 0.06 | 2.456 | 0.298 | 17.54 | 18.3 |
| 5.9 | 7.17 | 7.89 | 5.00 | 0.01 | 0.04 | 0.02 | 1.94 | 1.56 | 1.47 | 0.02 | 0.07 | 0.00 | 2.606 | 0.318 | 19.00 | 20.3 |
| 6.0 | 6.81 | 8.38 | 5.16 | 0.44 | -0.11 | -0.12 | 3.41 | 4.72 | 1.74 | -0.16 | -0.01 | 0.10 | 2.676 | 0.614 | 37.35 | 22.5 |
| 6.1 | 6.26 | 5.40 | 5.28 | 0.05 | 0.10 | -0.04 | 3.39 | 4.79 | 1.71 | 0.59 | -0.13 | -0.06 | 2.468 | 0.668 | 41.29 | 21.1 |
| 6.2 | 6.99 | 6.21 | 5.65 | -0.27 | 0.11 | 0.00 | 3.24 | 3.86 | 1.83 | 0.32 | -0.02 | -0.04 | 2.573 | 0.578 | 36.33 | 21.5 |
| 6.3 | 7.98 | 6.60 | 5.88 | -0.32 | 0.08 | -0.02 | 4.77 | 4.87 | 2.01 | 0.11 | 0.21 | -0.01 | 2.708 | 0.717 | 45.79 | 24.0 |
| 6.4 | 6.76 | 5.82 | 6.32 | -0.25 | -0.38 | -0.05 | 6.31 | 5.08 | 2.03 | -0.30 | 0.26 | -0.07 | 2.648 | 0.845 | 54.79 | 24.7 |
| 6.5 | 4.88 | 5.33 | 7.05 | -0.26 | -0.54 | 0.13 | 5.87 | 5.20 | 2.36 | -0.42 | -0.23 | -0.15 | 2.554 | 0.877 | 57.75 | 24.5 |
| 6.6 | 4.45 | 5.02 | 7.43 | 0.33 | -0.08 | 0.03 | 5.13 | 4.68 | 2.67 | -0.11 | -0.34 | -0.11 | 2.513 | 0.828 | 55.40 | 23.7 |
| 6.7 | 5.74 | 5.74 | 8.09 | -0.23 | 0.09 | 0.34 | 4.75 | 4.16 | 3.73 | 0.11 | -0.07 | 0.19 | 2.673 | 0.788 | 53.52 | 24.4 |
| 6.8 | 5.87 | 6.41 | 7.31 | 0.09 | -0.22 | -0.08 | 5.55 | 4.88 | 4.76 | -0.43 | 0.28 | 0.32 | 2.720 | 0.931 | 64.19 | 26.1 |
| 6.9 | 5.57 | 6.71 | 7.22 | 0.47 | -0.28 | -0.06 | 6.87 | 6.29 | 5.44 | -0.30 | -0.71 | 0.13 | 2.782 | 1.114 | 77.93 | 28.6 |
| 7.0 | 4.91 | 5.71 | 7.03 | 0.17 | 0.41 | -0.25 | 7.15 | 7.74 | 5.92 | 0.38 | -0.43 | 0.08 | 2.736 | 1.267 | 89.88 | 29.9 |
| 7.1 | 3.48 | 4.55 | 6.33 | -0.06 | -0.02 | -0.09 | 6.97 | 8.67 | 6.73 | 0.10 | -0.21 | -0.48 | 2.612 | 1.428 | 102.76 | 31.0 |
| 7.2 | 2.89 | 3.74 | 5.52 | 0.02 | 0.40 | 0.20 | 6.05 | 6.69 | 6.27 | 0.25 | -0.21 | -0.08 | 2.405 | 1.317 | 96.11 | 28.2 |
| 7.3 | 4.19 | 3.76 | 6.01 | -0.08 | 0.33 | 0.23 | 5.51 | 6.88 | 6.69 | 0.09 | -0.23 | 0.01 | 2.503 | 1.270 | 94.00 | 28.0 |
| 7.4 | 3.77 | 3.30 | 5.44 | -0.33 | 0.22 | 0.13 | 6.94 | 7.46 | 7.63 | 0.16 | -0.17 | 0.24 | 2.512 | 1.462 | 109.65 | 30.7 |
| 7.5 | 3.74 | 3.60 | 5.21 | -0.14 | 0.71 | -0.30 | 6.28 | 6.96 | 8.00 | 0.16 | 0.04 | -0.07 | 2.491 | 1.421 | 108.04 | 29.9 |
| 7.6 | 4.16 | 3.63 | 4.94 | -0.46 | 0.37 | 0.04 | 7.14 | 7.91 | 8.27 | -0.07 | 0.52 | -0.30 | 2.559 | 1.518 | 116.95 | 31.6 |
| 7.7 | 4.05 | 2.56 | 4.44 | -0.02 | 0.22 | 0.12 | 8.32 | 8.02 | 8.43 | -0.49 | 0.09 | -0.01 | 2.522 | 1.637 | 127.75 | 33.2 |
| 7.8 | 3.15 | 2.45 | 3.87 | 0.36 | 0.59 | 0.25 | 8.27 | 7.69 | 8.79 | -0.38 | 0.35 | -0.09 | 2.448 | 1.685 | 133.21 | 33.6 |
| 7.9 | 2.09 | 1.96 | 4.01 | 0.01 | 0.06 | -0.04 | 8.47 | 7.26 | 9.25 | 0.26 | 0.46 | 0.30 | 2.392 | 1.741 | 139.41 | 34.2 |
| 8.0 | 1.58 | 1.77 | 2.57 | -0.32 | 0.10 | -0.14 | 8.87 | 8.59 | 10.21 | -0.05 | 0.76 | 0.10 | 2.388 | 1.931 | 156.61 | 37.2 |
| 8.1 | 0.85 | 0.72 | 0.61 | 0.08 | -0.66 | -0.23 | 8.45 | 7.89 | 9.68 | -0.17 | 0.37 | 0.08 | 2.171 | 1.997 | 163.95 | 38.1 |
| 8.2 | -0.49 | 0.54 | 0.26 | 0.12 | -0.39 | -0.24 | 7.84 | 7.47 | 8.81 | 0.14 | -0.13 | -0.29 | 2.018 | 1.992 | 165.58 | 38.3 |
| 8.3 | -0.84 | -0.13 | -0.44 | 0.15 | -0.19 | 0.08 | 7.54 | 7.23 | 8.21 | -0.03 | -0.40 | 0.03 | 1.898 | 2.017 | 169.69 | 39.1 |
| 8.4 | -1.15 | -0.75 | -0.61 | -0.21 | -0.15 | 0.11 | 6.93 | 6.99 | 8.19 | 0.26 | -0.28 | 0.18 | 1.814 | 2.032 | 172.97 | 39.8 |
| 8.5 | -1.16 | -1.03 | -0.92 | 0.01 | 0.17 | -0.03 | 6.45 | 6.76 | 8.53 | -0.04 | -0.18 | -0.06 | 1.773 | 2.044 | 176.10 | 40.2 |
| 8.6 | -1.18 | -0.68 | -0.85 | 0.37 | 0.02 | -0.19 | 5.89 | 5.80 | 7.08 | 0.00 | 0.02 | 0.14 | 1.646 | 1.901 | 165.71 | 38.0 |
| 8.7 | -1.00 | -0.43 | -1.20 | -0.24 | -0.23 | 0.07 | 5.69 | 6.05 | 7.05 | 0.28 | -0.19 | -0.13 | 1.650 | 1.897 | 167.30 | 37.8 |
| 8.8 | -0.71 | -0.72 | -0.75 | 0.06 | 0.11 | -0.06 | 6.02 | 6.11 | 7.49 | -0.06 | 0.00 | -0.12 | 1.710 | 1.911 | 170.47 | 37.8 |
| 8.9 | -1.45 | -0.93 | -2.30 | -0.06 | 0.15 | 0.06 | 5.79 | 5.78 | 7.61 | -0.04 | 0.14 | -0.03 | 1.585 | 2.017 | 181.97 | 40.8 |
| 9.0 | -1.69 | -0.71 | -2.76 | 0.08 | 0.00 | -0.05 | 5.47 | 5.69 | 6.24 | -0.27 | -0.08 | 0.14 | 1.471 | 1.971 | 179.82 | 41.0 |
| 9.1 | -1.47 | -1.61 | -2.71 | 0.12 | 0.17 | 0.10 | 5.22 | 6.19 | 5.91 | -0.01 | 0.06 | 0.03 | 1.441 | 2.002 | 184.61 | 42.1 |
| 9.2 | -1.89 | -2.04 | -3.00 | -0.03 | 0.04 | -0.02 | 5.32 | 5.31 | 5.20 | 0.13 | 0.15 | -0.03 | 1.314 | 2.009 | 187.31 | 44.1 |
| 9.3 | -2.20 | -1.97 | -2.43 | -0.09 | -0.13 | 0.08 | 4.50 | 4.95 | 4.66 | -0.01 | 0.10 | 0.00 | 1.224 | 1.922 | 181.17 | 43.4 |
| 9.4 | -1.91 | -1.96 | -2.38 | -0.01 | 0.06 | 0.06 | 3.99 | 4.43 | 4.55 | 0.00 | 0.15 | 0.04 | 1.166 | 1.854 | 176.67 | 42.6 |
| 9.5 | -1.65 | -1.90 | -2.22 | 0.04 | -0.07 | -0.06 | 4.09 | 4.25 | 4.40 | -0.04 | 0.04 | 0.07 | 1.170 | 1.815 | 174.80 | 41.5 |
| 9.6 | -1.91 | -1.73 | -2.58 | -0.03 | 0.01 | -0.03 | 3.73 | 3.90 | 4.13 | -0.06 | 0.10 | 0.01 | 1.086 | 1.804 | 175.55 | 42.8 |
| 9.7 | -1.59 | -1.73 | -2.50 | 0.04 | -0.16 | 0.09 | 3.48 | 3.89 | 3.70 | 0.10 | 0.04 | 0.00 | 1.056 | 1.748 | 171.84 | 42.0 |
| 9.8 | -1.52 | -1.53 | -2.30 | -0.08 | -0.24 | 0.02 | 3.53 | 3.65 | 3.42 | -0.08 | 0.01 | 0.01 | 1.042 | 1.694 | 168.29 | 40.9 |
| 9.9 | -1.38 | -1.56 | -1.95 | 0.01 | -0.12 | 0.01 | 3.29 | 3.60 | 3.14 | 0.03 | -0.10 | -0.05 | 1.022 | 1.636 | 164.17 | 39.7 |
| 10.0 | -1.14 | -1.45 | -1.76 | 0.08 | -0.21 | 0.04 | 3.41 | 3.55 | 3.16 | -0.01 | -0.12 | 0.02 | 1.054 | 1.601 | 162.28 | 38.0 |
| 10.1 | -1.24 | -1.39 | -1.75 | -0.02 | -0.04 | -0.02 | 3.41 | 3.37 | 2.95 | 0.08 | -0.29 | 0.10 | 1.025 | 1.584 | 162.10 | 38.2 |
| 10.2 | -1.51 | -1.53 | -1.77 | -0.08 | 0.10 | 0.02 | 3.40 | 3.46 | 2.93 | -0.05 | -0.19 | -0.06 | 1.008 | 1.619 | 167.40 | 39.6 |
| 10.3 | -1.43 | -1.48 | -1.58 | 0.09 | 0.12 | -0.04 | 2.99 | 3.26 | 2.71 | -0.05 | -0.07 | 0.04 | 0.961 | 1.556 | 162.40 | 38.7 |
| 10.4 | -1.30 | -1.56 | -1.38 | 0.07 | 0.09 | -0.05 | 3.08 | 3.19 | 2.72 | 0.05 | -0.01 | 0.07 | 0.975 | 1.537 | 162.02 | 37.8 |
| 10.5 | -1.41 | -1.64 | -1.38 | -0.04 | 0.00 | -0.03 | 2.94 | 3.06 | 2.78 | 0.11 | -0.03 | 0.00 | 0.950 | 1.542 | 164.15 | 38.5 |
| 10.6 | -1.35 | -1.58 | -1.42 | -0.08 | 0.06 | -0.02 | 2.88 | 2.86 | 2.86 | -0.02 | -0.08 | 0.04 | 0.939 | 1.527 | 164.01 | 38.3 |
| 10.7 | -1.21 | -1.47 | -1.46 | -0.03 | 0.02 | -0.08 | 2.73 | 2.82 | 2.67 | 0.00 | 0.00 | -0.04 | 0.919 | 1.491 | 161.75 | 37.8 |
| 10.8 | -1.17 | -1.46 | -1.42 | -0.06 | 0.06 | -0.02 | 2.70 | 2.74 | 2.67 | -0.06 | -0.08 | -0.09 | 0.915 | 1.479 | 161.88 | 37.5 |
| 10.9 | -1.21 | -1.52 | -1.44 | 0.03 | 0.11 | -0.04 | 2.82 | 2.68 | 2.48 | -0.06 | -0.04 | 0.00 | 0.898 | 1.482 | 163.74 | 38.1 |
| 11.0 | -1.26 | -1.50 | -1.32 | 0.01 | 0.08 | 0.01 | 2.72 | 2.56 | 2.46 | 0.00 | -0.06 | -0.13 | 0.882 | 1.463 | 163.10 | 37.9 |
| 11.1 | -1.40 | -1.52 | -1.35 | 0.00 | 0.17 | 0.12 | 2.68 | 2.52 | 2.46 | -0.02 | -0.05 | -0.02 | 0.867 | 1.475 | 165.89 | 38.7 |
| 11.2 | -1.52 | -1.54 | -1.45 | 0.02 | 0.15 | 0.09 | 2.56 | 2.32 | 2.48 | -0.03 | 0.10 | 0.06 | 0.829 | 1.480 | 168.06 | 40.2 |
| 11.3 | -1.48 | -1.48 | -1.54 | 0.04 | 0.02 | -0.05 | 2.34 | 2.20 | 2.35 | -0.01 | 0.09 | 0.09 | 0.789 | 1.457 | 166.90 | 40.8 |
| 11.4 | -1.37 | -1.36 | -1.54 | -0.01 | 0.03 | -0.05 | 2.19 | 2.22 | 2.20 | 0.04 | 0.01 | 0.00 | 0.775 | 1.422 | 164.30 | 40.1 |
| 11.5 | -1.33 | -1.46 | -1.52 | -0.02 | 0.08 | -0.06 | 2.28 | 2.18 | 2.08 | -0.04 | 0.02 | -0.01 | 0.766 | 1.422 | 165.71 | 40.4 |
| 11.6 | -1.44 | -1.38 | -1.50 | 0.06 | -0.01 | 0.02 | 2.29 | 1.98 | 1.99 | -0.02 | 0.13 | -0.09 | 0.740 | 1.409 | 165.71 | 41.1 |
| 11.7 | -1.52 | -1.31 | -1.49 | 0.03 | -0.03 | 0.03 | 2.13 | 1.99 | 1.90 | -0.01 | 0.05 | -0.04 | 0.719 | 1.398 | 165.82 | 41.4 |
| 11.8 | -1.50 | -1.35 | -1.42 | 0.02 | 0.04 | 0.04 | 1.92 | 1.96 | 1.74 | 0.07 | 0.01 | 0.01 | 0.682 | 1.374 | 164.29 | 42.2 |
| 11.9 | -1.41 | -1.36 | -1.35 | -0.05 | 0.01 | 0.02 | 1.87 | 1.92 | 1.67 | 0.01 | 0.03 | -0.01 | 0.673 | 1.351 | 162.99 | 41.8 |
| 12.0 | -1.39 | -1.38 | -1.28 | -0.01 | -0.02 | -0.01 | 1.80 | 1.84 | 1.65 | 0.00 | 0.02 | 0.03 | 0.661 | 1.336 | 162.46 | 41.8 |
| 12.1 | -1.41 | -1.39 | -1.23 | 0.00 | -0.03 | 0.03 | 1.70 | 1.69 | 1.58 | -0.03 | 0.01 | 0.02 | 0.629 | 1.320 | 161.85 | 42.7 |
| 12.2 | -1.36 | -1.38 | -1.25 | 0.02 | 0.01 | 0.00 | 1.58 | 1.55 | 1.48 | 0.01 | -0.01 | 0.02 | 0.594 | 1.297 | 160.35 | 43.7 |
| 12.3 | -1.33 | -1.26 | -1.20 | 0.01 | 0.01 | -0.03 | 1.53 | 1.44 | 1.45 | 0.02 | -0.01 | 0.02 | 0.581 | 1.265 | 157.72 | 43.3 |
| 12.4 | -1.29 | -1.16 | -1.15 | -0.01 | 0.01 | -0.01 | 1.48 | 1.45 | 1.37 | 0.01 | -0.01 | 0.00 | 0.578 | 1.239 | 155.74 | 42.5 |
| 12.5 | -1.21 | -1.14 | -1.08 | -0.01 | 0.07 | -0.02 | 1.35 | 1.36 | 1.35 | -0.02 | 0.00 | -0.01 | 0.561 | 1.207 | 152.93 | 42.3 |
| 12.6 | -1.21 | -1.12 | -1.03 | 0.02 | 0.03 | -0.02 | 1.31 | 1.40 | 1.28 | 0.00 | 0.05 | -0.02 | 0.557 | 1.195 | 152.66 | 42.2 |
| 13.0 | -1.04 | -1.01 | -0.94 | 0.01 | -0.03 | 0.00 | 1.03 | 1.18 | 1.09 | 0.02 | 0.00 | 0.00 | 0.494 | 1.113 | 146.66 | 43.1 |
| 13.5 | -0.79 | -0.82 | -0.84 | -0.03 | 0.00 | -0.03 | 0.86 | 0.90 | 0.98 | -0.02 | 0.04 | 0.00 | 0.452 | 1.011 | 138.30 | 42.3 |
| 14.0 | -0.60 | -0.65 | -0.62 | 0.03 | 0.03 | 0.00 | 0.78 | 0.80 | 0.84 | -0.04 | 0.01 | 0.01 | 0.446 | 0.907 | 128.69 | 38.8 |
| 14.5 | -0.50 | -0.54 | -0.59 | 0.01 | -0.05 | 0.01 | 0.91 | 0.83 | 0.96 | 0.01 | 0.03 | -0.03 | 0.503 | 0.892 | 131.13 | 34.2 |
| 15.0 | -0.48 | -0.49 | -0.49 | -0.01 | 0.01 | 0.02 | 0.64 | 0.64 | 0.61 | -0.01 | 0.02 | 0.00 | 0.394 | 0.800 | 121.57 | 39.0 |
| 15.5 | -0.32 | -0.28 | -0.35 | 0.01 | 0.01 | -0.02 | 0.57 | 0.57 | 0.55 | 0.00 | 0.01 | 0.00 | 0.406 | 0.695 | 109.19 | 34.0 |
| 16.0 | -0.18 | -0.19 | -0.22 | 0.00 | 0.04 | 0.00 | 0.56 | 0.53 | 0.53 | -0.01 | 0.02 | -0.01 | 0.435 | 0.619 | 100.39 | 28.8 |
| 16.5 | -0.18 | -0.28 | -0.09 | 0.00 | -0.03 | -0.02 | 0.57 | 0.52 | 0.55 | 0.01 | -0.07 | 0.02 | 0.443 | 0.617 | 103.14 | 28.3 |
| 17.0 | -0.11 | -0.12 | -0.09 | 0.01 | 0.00 | 0.00 | 0.41 | 0.44 | 0.46 | -0.01 | 0.00 | 0.00 | 0.412 | 0.528 | 91.00 | 27.6 |
| 17.5 | -0.04 | -0.06 | -0.03 | 0.01 | 0.00 | 0.00 | 0.40 | 0.38 | 0.41 | 0.01 | 0.00 | 0.00 | 0.422 | 0.470 | 83.43 | 24.8 |
| 18.0 | 0.01 | 0.01 | -0.01 | 0.00 | -0.01 | -0.01 | 0.35 | 0.38 | 0.36 | 0.01 | 0.00 | 0.00 | 0.428 | 0.423 | 77.22 | 22.9 |
| 18.5 | 0.02 | 0.04 | 0.04 | 0.00 | 0.00 | -0.01 | 0.33 | 0.33 | 0.34 | 0.01 | 0.01 | -0.01 | 0.429 | 0.387 | 72.48 | 21.7 |
| 19.0 | 0.08 | 0.09 | 0.09 | 0.00 | 0.00 | 0.00 | 0.31 | 0.29 | 0.28 | 0.01 | 0.00 | -0.01 | 0.441 | 0.331 | 63.82 | 19.3 |
| 19.5 | 0.14 | 0.14 | 0.14 | 0.00 | 0.00 | 0.00 | 0.26 | 0.25 | 0.25 | 0.01 | 0.00 | 0.00 | 0.464 | 0.272 | 53.82 | 16.3 |
| 20.0 | 0.16 | 0.17 | 0.17 | 0.00 | 0.00 | 0.00 | 0.24 | 0.23 | 0.24 | 0.00 | 0.01 | 0.00 | 0.478 | 0.247 | 50.15 | 14.9 |
| 20.5 | 0.21 | 0.22 | 0.21 | 0.00 | 0.00 | 0.00 | 0.20 | 0.21 | 0.22 | 0.00 | 0.01 | 0.00 | 0.508 | 0.207 | 43.01 | 12.3 |
| 21.0 | 0.26 | 0.25 | 0.25 | 0.00 | 0.00 | 0.00 | 0.18 | 0.19 | 0.19 | 0.00 | 0.00 | 0.00 | 0.533 | 0.176 | 37.41 | 10.5 |
| 21.5 | 0.29 | 0.29 | 0.29 | 0.00 | 0.00 | 0.00 | 0.17 | 0.17 | 0.17 | 0.00 | 0.00 | -0.01 | 0.560 | 0.156 | 33.97 | 8.9 |
| 22.0 | 0.32 | 0.32 | 0.32 | 0.00 | 0.00 | 0.00 | 0.16 | 0.15 | 0.16 | 0.00 | 0.00 | 0.00 | 0.579 | 0.135 | 30.02 | 7.8 |
| 22.5 | 0.34 | 0.35 | 0.35 | 0.00 | 0.00 | 0.00 | 0.14 | 0.13 | 0.14 | 0.00 | 0.00 | 0.00 | 0.600 | 0.114 | 25.95 | 6.7 |
| 23.0 | 0.38 | 0.37 | 0.37 | 0.00 | 0.00 | 0.00 | 0.12 | 0.12 | 0.12 | 0.00 | 0.00 | 0.00 | 0.620 | 0.098 | 22.78 | 5.9 |
| 23.5 | 0.40 | 0.40 | 0.40 | 0.00 | 0.00 | 0.00 | 0.11 | 0.12 | 0.10 | 0.00 | 0.00 | 0.00 | 0.640 | 0.085 | 20.13 | 5.1 |
| 24.0 | 0.43 | 0.43 | 0.43 | 0.00 | 0.00 | 0.00 | 0.10 | 0.09 | 0.09 | 0.00 | 0.00 | 0.00 | 0.657 | 0.071 | 17.33 | 4.5 |
| 24.5 | 0.45 | 0.45 | 0.46 | 0.00 | 0.00 | 0.00 | 0.09 | 0.09 | 0.09 | 0.00 | 0.00 | 0.00 | 0.676 | 0.064 | 15.80 | 3.9 |
| 25.0 | 0.48 | 0.48 | 0.48 | 0.00 | 0.00 | 0.00 | 0.07 | 0.08 | 0.08 | 0.00 | 0.00 | 0.00 | 0.693 | 0.055 | 13.88 | 3.4 |

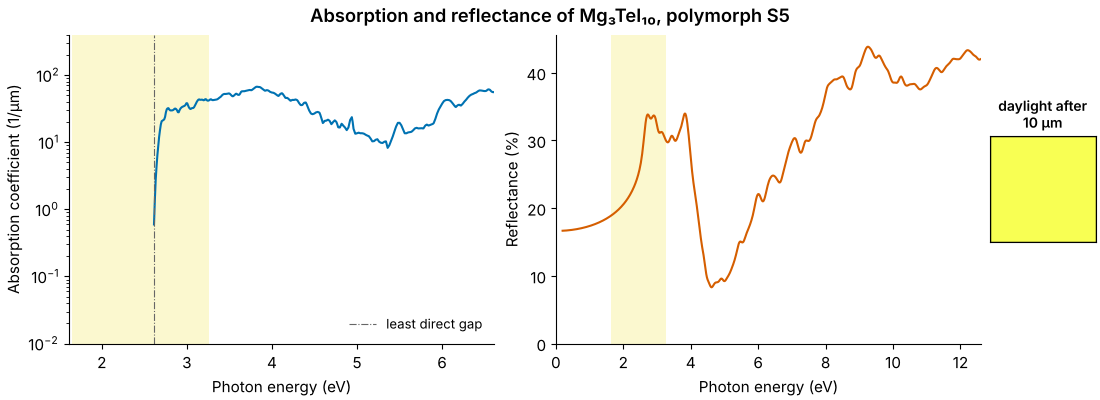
The absorption coefficient of the mean permittivity (left), and the reflectance face on as a mean over polarisations, smoothed by 0.05 eV (middle), moved up by 0.46 eV to HSE06's gap. Yellow marks the visible range. The square is the colour of daylight after 10 µm of the crystal, with no loss to reflection.

Daylight that has passed 10 µm of the crystal has the CIELAB coordinates L* 99, a* -26, b* 80, which is yellow. With no shift it has L* 65, a* 71, b* 112, which is orange. Daylight and the eye are the CIE's standards, D65 and the observer of 1931.

These are the most prominent peaks of the mean ε₂ between bands below 13 eV, after smoothing by 0.1 eV. The shares are those of the transitions within 0.25 eV of each, by the shells on which they start and end.

| Energy (eV) | ε₂ | Largest shares |
| --- | --- | --- |
| 3.42 | 7.21 | I p → I p 47% and I p → Te p 42% |
| 8.02 | 8.84 | I p → I d 39%, I p → I p 23% and I p → Mg p 13% |

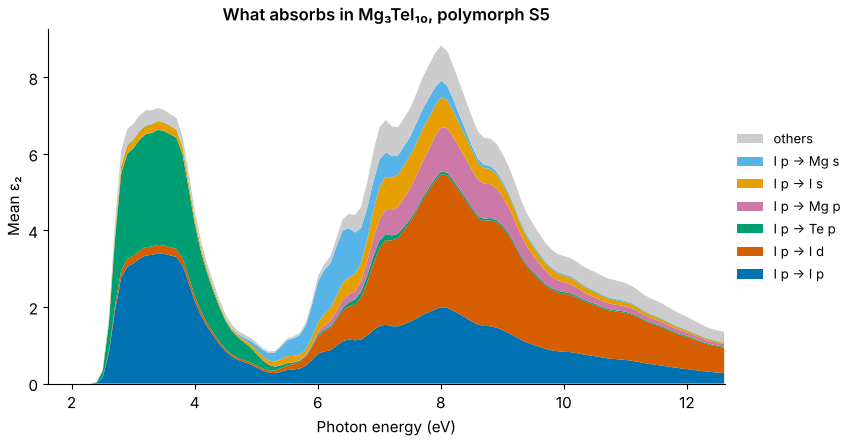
The mean ε₂, moved up by 0.46 eV to HSE06's gap, smoothed by 0.1 eV and split by the shells on which its transitions start and end. The shares are those at the coarser mesh's points, by the states' weights in the atoms' spheres.

#### Energy loss and films

A fast electron loses energy in proportion to −Im(1/ε), which peaks at a plasmon, where ε₁ passes through zero. A peak at which ε₁ stays far from zero comes from transitions between bands, and the main plasmon can lie above the range shown. Local fields, which are left out, move such peaks, and transitions above 30 eV count here only by their static part.

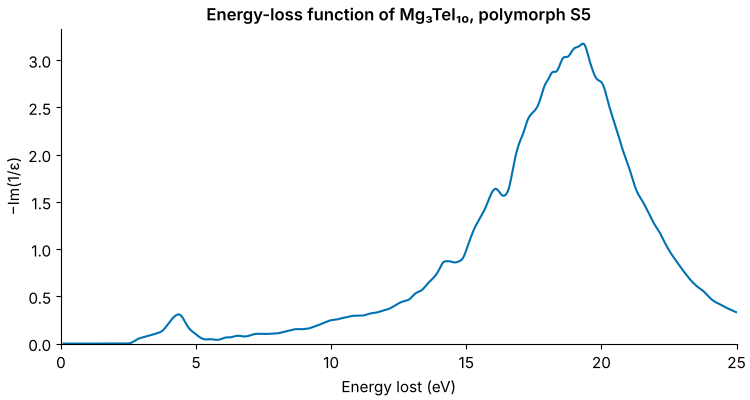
The loss function of the mean permittivity, as fast electrons would see it at small angles, moved up by 0.46 eV to HSE06's gap, smoothed by 0.1 eV.

| Peak (eV) | −Im(1/ε) | ε₁ there | ε₂ there |
| --- | --- | --- | --- |
| 19.32 | 3.18 | 0.11 | 0.27 |

A free-standing film of thickness d passes the share |(1 − r²) e^(iδ) / (1 − r² e^(2iδ))|² of the light, with r = (√ε − 1)/(√ε + 1) and δ = 2π √ε d/λ. The table gives it in %, for the mean permittivity.

| Wavelength (nm) | 50 nm | 200 nm | 1000 nm |
| --- | --- | --- | --- |
| 193 | 3.4 | 0.0 | 0.0 |
| 248 | 44.1 | 5.7 | 0.0 |
| 355 | 4.7 | 0.0 | 0.0 |
| 405 | 11.5 | 0.1 | 0.0 |
| 486 | 38.3 | 37.0 | 54.6 |
| 589 | 42.5 | 76.2 | 66.5 |
| 656 | 47.0 | 46.7 | 99.3 |
| 1064 | 68.6 | 94.1 | 51.8 |
| 1550 | 82.0 | 53.9 | 89.8 |
| 2500 | 92.2 | 54.2 | 93.3 |

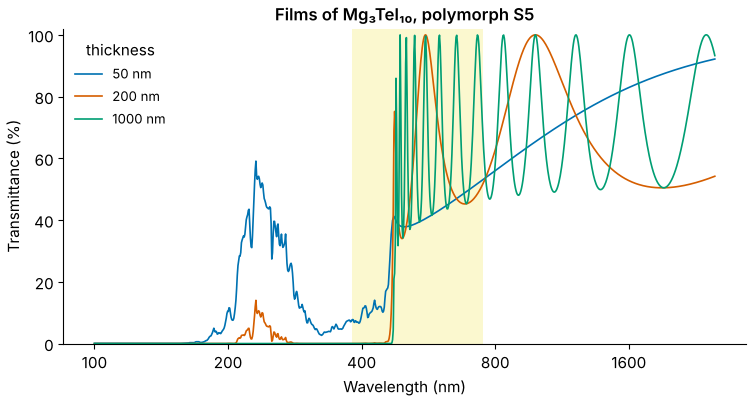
The transmittance of free-standing films of fine grains, with their interference fringes, moved up by 0.46 eV to HSE06's gap. Yellow marks the visible range.

#### Refractive index

Under the gap the principal indices are the roots of the tensor's eigenvalues, and the birefringence is the greatest less the least. The lattice's part, which lowers the index in the infrared, is left out.

| Wavelength (nm) | Least | Middle | Greatest | Mean | Birefringence |
| --- | --- | --- | --- | --- | --- |
| 589 | 2.593 | 2.678 | 2.857 | 2.709 | 0.264 |
| 656 | 2.524 | 2.584 | 2.735 | 2.615 | 0.211 |
| 1064 | 2.393 | 2.424 | 2.531 | 2.449 | 0.137 |
| 1550 | 2.360 | 2.386 | 2.483 | 2.410 | 0.123 |
| 2500 | 2.343 | 2.366 | 2.459 | 2.390 | 0.116 |
| 5000 | 2.336 | 2.358 | 2.449 | 2.381 | 0.113 |

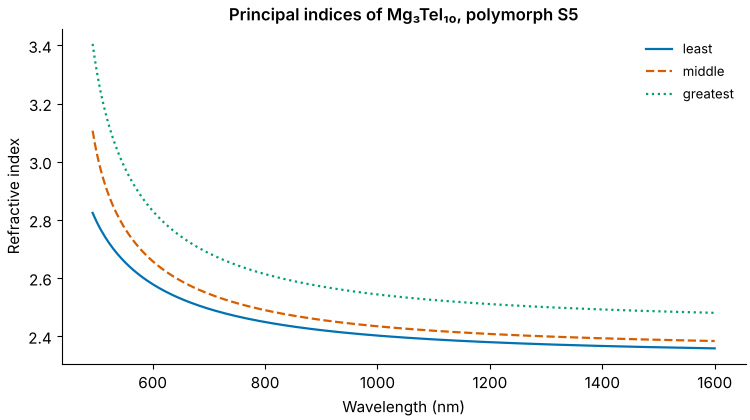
The three principal refractive indices where the crystal doesn't absorb by direct transitions, moved up by 0.46 eV to HSE06's gap. The lattice's part is left out.

Up to 1.96 eV the mean permittivity fits Sellmeier's form n² = 3.2875 + 2.3699 λ²/(λ² − 0.14360), with λ in µm, and misses by 1.1e-03 as a root mean square. From it come the group index, n − λ dn/dλ, and the dispersion of the group velocity, λ³/(2πc²) d²n/dλ². The lattice's part, which turns the dispersion negative in the infrared, is left out.

| Wavelength (nm) | Index | Group index | Dispersion (fs²/mm) |
| --- | --- | --- | --- |
| 656 | 2.616 | 3.297 | 3752 |
| 1064 | 2.450 | 2.611 | 1066 |
| 1550 | 2.410 | 2.476 | 589 |
| 2500 | 2.390 | 2.414 | 326 |

#### Excitons

The gap is indirect, so this is the exciton between the two band edges, and not the one that light makes directly. The band structure's run gave the edges' curvatures along x, y and z, as inverse masses in units of the free electron's: 0.567, 0.766, 0.010 for holes and 0.136, 0.520, 0.073 for electrons. Their means are 0.448 and 0.243, so the reduced mass is μ = 1/(0.448 + 0.243) = 1.448. With the electronic permittivity ε = 5.66, the hydrogen model binds an exciton by 13.606 eV × μ/ε² = 616 meV, at a radius of 0.529 Å × ε/μ = 2.1 Å. That radius is under 8 Å, the least at which the model is trusted here, so the number only says that the exciton is tightly bound.

#### As a solar absorber

A film of thickness d with a mirror behind it absorbs the share 1 − exp(−2αd) of each energy in the standard spectrum AM1.5G (ASTM G173, 1000 W/m²), which gives its short-circuit current J. Its dark current is taken as the emission of a perfect absorber with its gap of 2.5742 eV, without spin–orbit coupling, at 300 K: J₀ = 2πq (kT)³ (x² + 2x + 2) exp(−x)/(h³c²) = 1.58e-37 mA/cm², with q the electron's charge and x the gap over kT. So a weak edge lowers the current, and isn't allowed to raise the open-circuit voltage, V = kT ln(J/J₀ + 1)/q. The efficiency is the greatest power on the diode's curve, J × V × the fill factor, over the sunlight's. All the sunlight above the gap would give 5.3 mA/cm² and 11.2%, which is Shockley and Queisser's limit. Defects, reflection and transport are left out.

| Thickness (nm) | J (mA/cm²) | Share of the light above the gap (%) | V (V) | Fill factor | Efficiency (%) |
| --- | --- | --- | --- | --- | --- |
| 50 | 4.27 | 80 | 2.228 | 0.937 | 8.9 |
| 100 | 4.58 | 86 | 2.230 | 0.937 | 9.6 |
| 200 | 4.72 | 88 | 2.231 | 0.937 | 9.9 |
| 500 | 4.82 | 90 | 2.231 | 0.937 | 10.1 |
| 1000 | 4.86 | 91 | 2.232 | 0.937 | 10.2 |
| 2000 | 4.88 | 91 | 2.232 | 0.937 | 10.2 |
| 5000 | 4.88 | 92 | 2.232 | 0.937 | 10.2 |

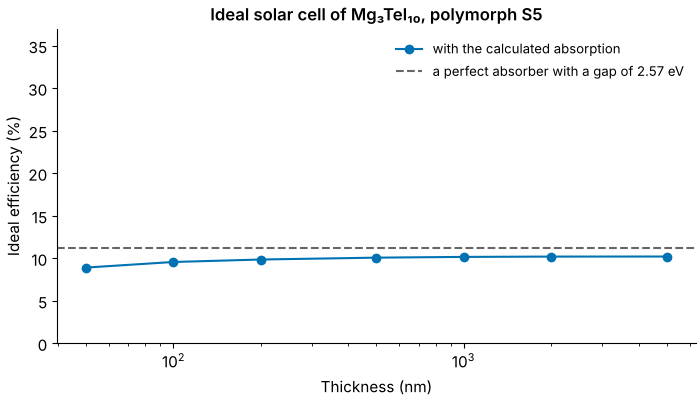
An ideal solar cell's efficiency against the film's thickness, with two passes of the light and a perfect absorber's dark current.

#### Error bars

Each value was found again from the coarser mesh's spectrum, and with the gap raised by its own error bar. Its error bar is the root of the sum of the two changes' squares. That covers the sampling of the Brillouin zone alone, and not along a₃, where both meshes have the same count. The last column has each value with r²SCAN+rVV10's own gap, and so shows how much it hangs on the functional. Neither covers excitons, local fields or the lattice's motion.

|  | Finer mesh | Coarser mesh | Gap raised by its error bar | ± | With no shift |
| --- | --- | --- | --- | --- | --- |
| Mean electronic permittivity after the shift | 5.656 | 5.667 | 5.635 | 0.024 | 6.132 |
| Least principal permittivity | 5.443 | 5.456 | 5.424 | 0.024 | 5.869 |
| Greatest principal permittivity | 5.979 | 5.983 | 5.954 | 0.025 | 6.525 |
| Mean index at 589 nm | 2.7093 | 2.7093 | 2.6953 | 0.0141 | – |
| Birefringence at 589 nm without local fields | 0.2639 | 0.2561 | 0.2565 | 0.0108 | – |
| Energy at which absorption first reaches 1 per µm (eV) | 2.621 | 2.628 | 2.644 | 0.024 | 2.168 |
| Absorption 0.5 eV above the least direct gap (1/µm) | 39.27 | 38.02 | 39.65 | 1.31 | 33.37 |
| Absorption 1 eV above the least direct gap (1/µm) | 50.86 | 53.44 | 50.13 | 2.68 | 42.64 |
| Ideal solar efficiency of a 500 nm film (%) | 10.08 | 9.93 | 9.65 | 0.45 | 18.76 |
| Ideal solar efficiency of a 2 µm film (%) | 10.20 | 10.13 | 9.79 | 0.42 | 18.98 |
| Solar limit of a perfect absorber with the same gap (%) | 11.17 | 11.17 | 10.71 | 0.46 | 20.30 |
| Reflectance at 589 nm (%) | 21.22 | 21.22 | 21.03 | 0.19 | 27.97 |

The error bar of HSE06's gaps is the 0.0234 eV between its two meshes, and covers the mesh alone.

#### Limits

The shift rests on HSE06. Another hybrid can give another gap, which the error bars don't cover.

The exciton's radius is too small for the hydrogen model, so its binding is only a rough size.

Local fields differ between the axes, so they can change the birefringence by far more than its error bar here. A self-consistent response to a field includes them, and this spectrum doesn't.

```

that is more than the sum rule allowed for, which gave no true bound
local fields are still left out, and the other values, tables and pictures keep the first bands
wall time: 506 s on 16 CPU cores (AMD EPYC)
```

Further known sources of error: the limited number of empty bands.

## Carrier masses of Mg3TeI10 (S5)

The bands are VASP's, in r²SCAN, with a Hubbard U where the polymorph has one.

The values are those of state S5, which stands for the polymorph.

### The bands

The cell, in Å, is the one relaxed in r²SCAN+rVV10, with 28 atoms. Tensors below are in its Cartesian frame, directions in square brackets are the nearest short multiples of its vectors, within 8°, and k-points are fractions of its reciprocal vectors.

```
    7.2226     0.0001    -0.0013
   -3.6101    10.4371     0.0023
   -1.1978    -2.0887    13.7857
```

The density was found in r²SCAN without spin–orbit coupling, in VASP, with plane waves to 500 eV on a 4×3×2 mesh. rVV10, which serves the forces, is left out.

VASP printed these iterations, with the energy, its change and the residuals:

```
       N       E                     dE             d eps       ncg     rms          rms(c)
DAV:   1    -0.590285537631E+03   -0.59029E+03   -0.61266E+00  3220   0.758E+00    0.553E+00
DAV:   2    -0.590089120562E+03    0.19642E+00   -0.62824E-01  3360   0.217E+00    0.698E+00
DAV:   3    -0.590090969671E+03   -0.18491E-02   -0.71120E-02  3760   0.578E-01    0.566E+00
DAV:   4    -0.590065950984E+03    0.25019E-01   -0.51697E-02  3380   0.598E-01    0.205E+00
DAV:   5    -0.590066705098E+03   -0.75411E-03   -0.20936E-02  3640   0.310E-01    0.772E-01
DAV:   6    -0.590066523468E+03    0.18163E-03   -0.85787E-04  3610   0.742E-02    0.593E-01
DAV:   7    -0.590066315717E+03    0.20775E-03   -0.51000E-04  3500   0.618E-02    0.320E-01
DAV:   8    -0.590066336842E+03   -0.21125E-04   -0.71917E-04  3570   0.645E-02    0.147E-01
DAV:   9    -0.590066321444E+03    0.15399E-04   -0.13703E-04  3050   0.344E-02    0.107E-01
DAV:  10    -0.590066324010E+03   -0.25668E-05   -0.27677E-05  1960   0.121E-02
   1 F= -.59006632E+03 E0= -.59006632E+03  d E =-.577518E-12
```

Transport needs the bands' slopes within a few kT of each edge, which a uniform mesh smooths over where a valley is narrow. So the levels were found on a 6×4×4 mesh. No band bends sharply enough near an edge to need a finer spacing there. The mesh has 52 distinct k-points. 27 valence and 6 conduction bands come within 1.2 eV of the edges, and BoltzTraP2 fitted each by a Fourier series that reaches 102 Å in real space. The density, the levels and the fit took 537 s on 60 CPUs (Intel Xeon).

These are the levels in eV that VASP returned at those k-points, beginning with the nearest to either edge. V1 is the highest valence level and C1 the lowest conduction level.

| k | V3 | V2 | V1 | C1 | C2 | C3 |
| --- | --- | --- | --- | --- | --- | --- |
| (0, 0, 0) | 2.0358 | 2.0559 | 2.1203 | 4.3307 | 4.3420 | 4.3489 |
| (0, 0, 0.25) | 2.0290 | 2.0578 | 2.1201 | 4.3331 | 4.3454 | 4.3607 |
| (0, 0, 0.5) | 2.0246 | 2.0600 | 2.1200 | 4.3360 | 4.3470 | 4.3756 |
| (0.333, 0, 0.5) | 1.9322 | 1.9982 | 2.0469 | 4.2403 | 4.3489 | 4.4887 |
| (0.333, 0, −0.25) | 1.9453 | 2.0137 | 2.0547 | 4.2428 | 4.3536 | 4.4925 |
| (0.333, −0.25, 0.25) | 1.8929 | 2.0258 | 2.0833 | 4.2458 | 4.3163 | 4.5148 |
| (0.333, −0.25, 0.5) | 1.8898 | 2.0205 | 2.0835 | 4.2468 | 4.3075 | 4.5144 |
| (0.167, 0, 0.5) | 1.9965 | 2.0407 | 2.1012 | 4.2669 | 4.3622 | 4.4735 |
| (0.167, 0, 0) | 2.0063 | 2.0566 | 2.0969 | 4.2488 | 4.3580 | 4.4767 |
| (0.167, 0, −0.25) | 1.9976 | 2.0433 | 2.1002 | 4.2610 | 4.3563 | 4.4722 |
| (0.167, 0, 0.25) | 2.0035 | 2.0474 | 2.0979 | 4.2547 | 4.3642 | 4.4779 |
| (0.333, 0, 0.25) | 1.9199 | 2.0064 | 2.0485 | 4.2539 | 4.3389 | 4.4932 |
| (0.333, −0.25, −0.25) | 1.9306 | 2.0330 | 2.0841 | 4.2545 | 4.3038 | 4.5092 |
| (0.333, −0.25, 0) | 1.9330 | 2.0371 | 2.0859 | 4.2547 | 4.3115 | 4.5082 |
| (0.333, 0, 0) | 1.9253 | 2.0195 | 2.0595 | 4.2561 | 4.3443 | 4.4963 |
| (0.167, −0.25, 0) | 1.9932 | 2.0577 | 2.0776 | 4.2594 | 4.3468 | 4.4603 |
| (0.167, 0.5, 0.25) | 1.9298 | 1.9864 | 2.0893 | 4.2747 | 4.3136 | 4.5037 |
| (0.167, −0.25, 0.25) | 1.9639 | 2.0560 | 2.0662 | 4.2615 | 4.3522 | 4.4609 |
| (0.167, 0.25, 0.25) | 1.9198 | 1.9902 | 2.0843 | 4.2922 | 4.3036 | 4.4863 |
| (0.167, 0.5, 0) | 1.9379 | 1.9952 | 2.0837 | 4.2681 | 4.3142 | 4.5064 |
| (0.167, 0.25, 0) | 1.9277 | 2.0047 | 2.0815 | 4.2826 | 4.3023 | 4.4903 |
| (0.167, 0.5, −0.25) | 1.9304 | 1.9547 | 2.0706 | 4.2692 | 4.3275 | 4.5049 |
| (0.5, 0, 0.5) | 1.9343 | 1.9396 | 2.0032 | 4.2708 | 4.4293 | 4.4475 |
| (0.167, 0.5, 0.5) | 1.9261 | 1.9369 | 2.0765 | 4.2774 | 4.3251 | 4.5021 |
| (0.167, −0.25, −0.25) | 1.9706 | 2.0485 | 2.0713 | 4.2727 | 4.3456 | 4.4563 |
| (0.167, 0.25, 0.5) | 1.9112 | 1.9686 | 2.0743 | 4.2964 | 4.3146 | 4.4780 |
| (0.167, −0.25, 0.5) | 1.9626 | 2.0501 | 2.0613 | 4.2755 | 4.3505 | 4.4572 |
| (0.5, 0.5, 0.5) | 1.9404 | 1.9457 | 2.0128 | 4.2757 | 4.4020 | 4.4706 |
| (0.167, 0.25, −0.25) | 1.9267 | 1.9791 | 2.0685 | 4.2911 | 4.3090 | 4.4811 |
| (0, 0.25, 0.25) | 1.9639 | 2.0370 | 2.0680 | 4.3013 | 4.3530 | 4.4046 |
| (0.5, 0.5, 0.25) | 1.9403 | 1.9528 | 2.0129 | 4.2823 | 4.4192 | 4.4627 |
| (0.5, 0, 0.25) | 1.9389 | 1.9589 | 2.0097 | 4.2847 | 4.4185 | 4.4606 |
| (0.5, 0.5, 0) | 1.9455 | 1.9665 | 2.0092 | 4.2885 | 4.4343 | 4.4581 |
| (0.333, 0.5, 0.5) | 1.8982 | 1.9504 | 2.0069 | 4.2911 | 4.3834 | 4.4783 |
| (0, 0.5, 0) | 1.9445 | 1.9960 | 2.0204 | 4.2927 | 4.3276 | 4.4868 |
| (0.333, 0.5, 0.25) | 1.9170 | 1.9558 | 2.0248 | 4.2931 | 4.3809 | 4.4787 |
| (0, 0.25, 0) | 2.0043 | 2.0393 | 2.0557 | 4.3002 | 4.3462 | 4.3863 |
| (0.333, 0.5, −0.25) | 1.8959 | 1.9586 | 2.0223 | 4.2938 | 4.3909 | 4.4737 |
| (0.5, 0.25, 0.5) | 1.8925 | 1.9724 | 2.0549 | 4.3090 | 4.4098 | 4.4379 |
| (0.333, 0.5, 0) | 1.9264 | 1.9523 | 2.0439 | 4.2956 | 4.3877 | 4.4742 |
| (0, 0.25, 0.5) | 1.9573 | 2.0335 | 2.0531 | 4.3091 | 4.3476 | 4.4159 |
| (0.5, 0.25, 0.25) | 1.8894 | 1.9681 | 2.0518 | 4.3137 | 4.4151 | 4.4410 |
| (0.5, 0, 0) | 1.9452 | 1.9663 | 2.0156 | 4.2990 | 4.4067 | 4.4761 |
| (0.5, 0.25, −0.25) | 1.9124 | 1.9809 | 2.0462 | 4.3219 | 4.4149 | 4.4384 |
| (0, 0.5, 0.25) | 1.9410 | 1.9651 | 2.0106 | 4.3038 | 4.3225 | 4.4920 |
| (0, 0.25, −0.25) | 1.9635 | 2.0333 | 2.0431 | 4.3073 | 4.3417 | 4.3969 |
| (0.5, 0.25, 0) | 1.9075 | 1.9764 | 2.0421 | 4.3264 | 4.4195 | 4.4395 |
| (0.333, 0.25, 0) | 1.8813 | 1.9552 | 2.0399 | 4.3417 | 4.3754 | 4.4715 |
| (0.333, 0.25, −0.25) | 1.8722 | 1.9507 | 2.0358 | 4.3389 | 4.3860 | 4.4612 |
| (0, 0.5, 0.5) | 1.9035 | 1.9554 | 2.0054 | 4.3145 | 4.3173 | 4.4999 |
| (0.333, 0.25, 0.25) | 1.9000 | 1.9548 | 2.0246 | 4.3294 | 4.3775 | 4.4688 |
| (0.333, 0.25, 0.5) | 1.8837 | 1.9467 | 2.0226 | 4.3255 | 4.3903 | 4.4573 |

BoltzTraP2 returned 2.1206 eV for the valence band's top and 4.2285 eV for the conduction band's bottom. Their difference is a gap of 2.108 eV, against 2.119 eV in the run that relaxed the cell, which had rVV10 and other settings. A semilocal gap is too narrow, and a hybrid functional widens it by mixing in exact exchange. In separate runs in our DFT code, the dielectric-dependent hybrid of r²SCAN made this state's gap 0.990 eV wider than r²SCAN did, so for transport the two sides were moved that much further apart. That matters only for carriers that heat excites across it, and leaves the masses as they are.

A series can swing between its points, so 40 further k-points beside the edges were calculated and kept out of the fit:

| k | V1 calculated | V1 fitted | C1 calculated | C1 fitted |
| --- | --- | --- | --- | --- |
| (0.005, −0.018, −0.011) | 2.1201 | 2.1198 | 4.3293 | 4.3304 |
| (−0.026, −0.013, 0.028) | 2.1182 | 2.1182 | 4.3143 | 4.3268 |
| (−0.016, 0.048, −0.071) | 2.1172 | 2.1151 | 4.3230 | 4.3278 |
| (−0.068, 0.088, 0.057) | 2.1117 | 2.1081 | 4.2862 | 4.3111 |
| (0.005, −0.018, 0.239) | 2.1188 | 2.1185 | 4.3352 | 4.3324 |
| (−0.026, −0.013, 0.278) | 2.1176 | 2.1178 | 4.3249 | 4.3316 |
| (−0.016, 0.048, 0.179) | 2.1204 | 2.1187 | 4.3225 | 4.3297 |
| (−0.068, 0.088, 0.307) | 2.1140 | 2.1096 | 4.2998 | 4.3192 |
| (0.005, −0.018, 0.489) | 2.1196 | 2.1194 | 4.3353 | 4.3357 |
| (−0.026, −0.013, −0.472) | 2.1182 | 2.1187 | 4.3312 | 4.3324 |
| (−0.016, 0.048, 0.429) | 2.1189 | 2.1172 | 4.3284 | 4.3336 |
| (−0.068, 0.088, −0.443) | 2.1076 | 2.1031 | 4.3039 | 4.3182 |
| (0.171, −0.018, −0.011) | 2.1003 | 2.0972 | 4.2472 | 4.2468 |
| (0.14, −0.013, 0.028) | 2.1025 | 2.1009 | 4.2522 | 4.2625 |
| (0.15, 0.048, −0.071) | 2.0876 | 2.0952 | 4.2579 | 4.2602 |
| (0.099, 0.088, 0.057) | 2.0934 | 2.0979 | 4.2751 | 4.2843 |
| (0.171, −0.018, 0.489) | 2.1051 | 2.1008 | 4.2644 | 4.2644 |
| (0.14, −0.013, −0.472) | 2.1077 | 2.1053 | 4.2721 | 4.2816 |
| (0.15, 0.048, 0.429) | 2.0888 | 2.1004 | 4.2727 | 4.2737 |
| (0.099, 0.088, −0.443) | 2.0855 | 2.0985 | 4.2926 | 4.3003 |
| (0.171, −0.018, −0.261) | 2.1045 | 2.1009 | 4.2598 | 4.2595 |
| (0.14, −0.013, −0.222) | 2.1064 | 2.1044 | 4.2629 | 4.2747 |
| (0.15, 0.048, −0.321) | 2.0873 | 2.0977 | 4.2715 | 4.2730 |
| (0.099, 0.088, −0.193) | 2.0851 | 2.0932 | 4.2809 | 4.2933 |
| (0.338, −0.018, 0.489) | 2.0540 | 2.0499 | 4.2400 | 4.2387 |
| (0.307, −0.013, −0.472) | 2.0643 | 2.0619 | 4.2429 | 4.2339 |
| (0.317, 0.048, 0.429) | 2.0302 | 2.0416 | 4.2491 | 4.2523 |
| (0.265, 0.088, −0.443) | 2.0328 | 2.0602 | 4.2615 | 4.2561 |
| (0.338, −0.018, −0.261) | 2.0589 | 2.0567 | 4.2409 | 4.2403 |
| (0.307, −0.013, −0.222) | 2.0682 | 2.0679 | 4.2447 | 4.2354 |
| (0.317, 0.048, −0.321) | 2.0385 | 2.0485 | 4.2474 | 4.2498 |
| (0.265, 0.088, −0.193) | 2.0566 | 2.0671 | 4.2639 | 4.2567 |
| (0.338, −0.268, 0.239) | 2.0786 | 2.0797 | 4.2446 | 4.2487 |
| (0.307, −0.263, 0.278) | 2.0786 | 2.0791 | 4.2423 | 4.2429 |
| (0.317, −0.202, 0.179) | 2.0933 | 2.0896 | 4.2529 | 4.2404 |
| (0.265, −0.162, 0.307) | 2.1032 | 2.0893 | 4.2476 | 4.2334 |
| (0.338, −0.268, 0.489) | 2.0768 | 2.0792 | 4.2443 | 4.2489 |
| (0.307, −0.263, −0.472) | 2.0765 | 2.0774 | 4.2448 | 4.2476 |
| (0.317, −0.202, 0.429) | 2.0965 | 2.0893 | 4.2528 | 4.2392 |
| (0.265, −0.162, −0.443) | 2.1072 | 2.0907 | 4.2565 | 4.2399 |

Over all the bands, weighted by how near each level is to its edge, the root mean square miss is 8.5 meV. The series overshoots the calculated edges by 12 meV at most.

### Valleys and band edges

A valley is a minimum of a band's distance from the gap. Minima with a barrier of under 15 meV between them count as one valley, which is placed at a point of symmetry if it holds one, and its depth is that of its lowest point. These lie within 0.3 eV of their edge. Copies are those that symmetry makes, less any that are joined in that way, and more copies or bands hold more carriers at the same energy.

| Carriers | k | Depth (eV) | Copies | Bands |
| --- | --- | --- | --- | --- |
| holes | (0, 0, 0) | 0.000 | 1 | 1 |
| holes | (0, 0, 0.5) | 0.052 | 1 | 1 |
| holes | (0, 0, 0) | 0.085 | 1 | 1 |
| holes | (0, 0, 0) | 0.113 | 1 | 1 |
| holes | (0, 0, 0) | 0.144 | 1 | 1 |
| holes | (0, 0, 0) | 0.197 | 1 | 1 |
| holes | (0, 0.5, 0) | 0.275 | 1 | 1 |
| electrons | (0.25, −0.083, 0.056) | 0.000 | 2 | 1 |
| electrons | (0.167, 0.333, 0.139) | 0.066 | 2 | 1 |
| electrons | (−0.317, 0.222, 0.278) | 0.072 | 2 | 1 |
| electrons | (0, 0, 0) | 0.120 | 1 | 1 |
| electrons | (0.45, 0.25, −0.444) | 0.202 | 2 | 1 |
| electrons | (0, 0, 0.5) | 0.246 | 1 | 1 |
| electrons | (0.483, −0.25, −0.278) | 0.264 | 2 | 1 |
| electrons | (0, 0.5, 0) | 0.270 | 1 | 1 |

The highest valence band is 0.12 eV wide among the calculated points, and the lowest conduction band 0.10 eV.

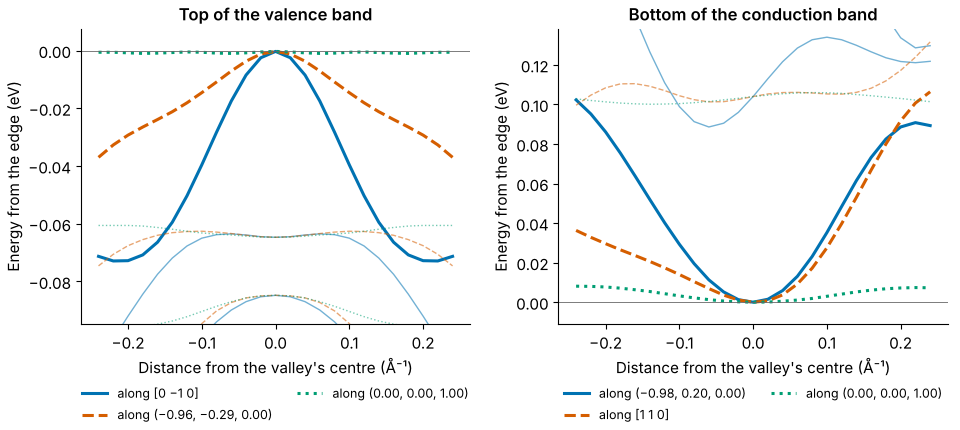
The interpolated bands of Mg3TeI10 (S5) near each edge, in r²SCAN, along the three principal axes of that side's conductivity. Thick lines are the band at the edge, and thin ones any of the next three that come into view. The two panels have their own scales.

The band at the holes' edge, in eV from that edge, through k = (0, 0, 0):

| Distance (Å⁻¹) | Along [0 −1 0] | Along (−0.96, −0.29, 0.00) | Along (0.00, 0.00, 1.00) |
| --- | --- | --- | --- |
| −0.24 | −0.0713 | −0.0370 | −0.0006 |
| −0.22 | −0.0729 | −0.0327 | −0.0006 |
| −0.20 | −0.0728 | −0.0293 | −0.0008 |
| −0.18 | −0.0708 | −0.0265 | −0.0010 |
| −0.16 | −0.0664 | −0.0239 | −0.0009 |
| −0.14 | −0.0595 | −0.0212 | −0.0007 |
| −0.12 | −0.0503 | −0.0181 | −0.0005 |
| −0.10 | −0.0396 | −0.0146 | −0.0006 |
| −0.08 | −0.0283 | −0.0109 | −0.0009 |
| −0.06 | −0.0175 | −0.0071 | −0.0010 |
| −0.04 | −0.0085 | −0.0037 | −0.0008 |
| −0.02 | −0.0025 | −0.0012 | −0.0005 |
| 0.00 | −0.0003 | −0.0003 | −0.0003 |
| 0.02 | −0.0025 | −0.0012 | −0.0005 |
| 0.04 | −0.0085 | −0.0037 | −0.0008 |
| 0.06 | −0.0175 | −0.0071 | −0.0010 |
| 0.08 | −0.0283 | −0.0109 | −0.0009 |
| 0.10 | −0.0396 | −0.0146 | −0.0006 |
| 0.12 | −0.0503 | −0.0181 | −0.0005 |
| 0.14 | −0.0595 | −0.0212 | −0.0007 |
| 0.16 | −0.0664 | −0.0239 | −0.0009 |
| 0.18 | −0.0708 | −0.0265 | −0.0010 |
| 0.20 | −0.0728 | −0.0293 | −0.0008 |
| 0.22 | −0.0729 | −0.0327 | −0.0006 |
| 0.24 | −0.0713 | −0.0370 | −0.0006 |

Its rise is its mean move away from the gap at ±0.04 Å⁻¹, and a parabola has m/mₑ = 3.81 eV Å² × k² over that rise. These masses are the fitted series' at this one point, and the next section's average over all the warm carriers. A rise that is smaller than the fit's miss of 8.5 meV gives only a rough one.

| Along | Rise (meV) | Mass (mₑ) |
| --- | --- | --- |
| [0 −1 0] | 8.20 | 0.74 |
| (−0.96, −0.29, 0.00) | 3.40 | 1.8 |
| (0.00, 0.00, 1.00) | 0.50 | 12 |

The band at the electrons' edge, in eV from that edge, through k = (0.25, −0.083, 0.056):

| Distance (Å⁻¹) | Along (−0.98, 0.20, 0.00) | Along [1 1 0] | Along (0.00, 0.00, 1.00) |
| --- | --- | --- | --- |
| −0.24 | 0.1023 | 0.0363 | 0.0081 |
| −0.22 | 0.0952 | 0.0328 | 0.0080 |
| −0.20 | 0.0861 | 0.0296 | 0.0077 |
| −0.18 | 0.0754 | 0.0265 | 0.0071 |
| −0.16 | 0.0638 | 0.0236 | 0.0063 |
| −0.14 | 0.0519 | 0.0206 | 0.0054 |
| −0.12 | 0.0402 | 0.0174 | 0.0043 |
| −0.10 | 0.0293 | 0.0140 | 0.0032 |
| −0.08 | 0.0195 | 0.0104 | 0.0022 |
| −0.06 | 0.0113 | 0.0069 | 0.0013 |
| −0.04 | 0.0052 | 0.0036 | 0.0006 |
| −0.02 | 0.0013 | 0.0011 | 0.0002 |
| 0.00 | 0.0000 | 0.0000 | 0.0000 |
| 0.02 | 0.0015 | 0.0007 | 0.0001 |
| 0.04 | 0.0059 | 0.0037 | 0.0005 |
| 0.06 | 0.0131 | 0.0092 | 0.0011 |
| 0.08 | 0.0231 | 0.0172 | 0.0019 |
| 0.10 | 0.0352 | 0.0275 | 0.0030 |
| 0.12 | 0.0484 | 0.0397 | 0.0041 |
| 0.14 | 0.0615 | 0.0530 | 0.0052 |
| 0.16 | 0.0732 | 0.0668 | 0.0061 |
| 0.18 | 0.0825 | 0.0800 | 0.0068 |
| 0.20 | 0.0886 | 0.0917 | 0.0072 |
| 0.22 | 0.0908 | 0.1007 | 0.0074 |
| 0.24 | 0.0893 | 0.1064 | 0.0073 |

Its rises and masses are found in the same way. A rise that is smaller than the fit's miss gives only a rough mass.

| Along | Rise (meV) | Mass (mₑ) |
| --- | --- | --- |
| (−0.98, 0.20, 0.00) | 5.55 | 1.1 |
| [1 1 0] | 3.65 | 1.7 |
| (0.00, 0.00, 1.00) | 0.55 | 11 |

### Effective masses

The mass that counts for conduction averages over every valley and band that the carriers occupy. With one time τ between collisions, σ = ne²τ/m, so the calculated σ/τ and n give the tensor 1/m without any knowledge of τ.

For holes at 300 K, BoltzTraP2 returned these densities and conductivities, with σ/τ in 10¹⁶ S/(m s):

| Fermi level into the band (eV) | Holes per cm³ | xx | xy | xz | yy | yz | zz |
| --- | --- | --- | --- | --- | --- | --- | --- |
| −0.270 | 1.01×10¹⁶ | 0.0066 | −0.0012 | 0.0000 | 0.0102 | 0.0000 | 0.0007 |
| −0.250 | 2.18×10¹⁶ | 0.0143 | −0.0026 | 0.0000 | 0.0221 | 0.0001 | 0.0015 |
| −0.230 | 4.73×10¹⁶ | 0.0309 | −0.0057 | 0.0000 | 0.0480 | 0.0002 | 0.0033 |
| −0.210 | 1.03×10¹⁷ | 0.0671 | −0.0124 | 0.0001 | 0.1041 | 0.0004 | 0.0071 |
| −0.190 | 2.22×10¹⁷ | 0.1454 | −0.0268 | 0.0001 | 0.2255 | 0.0009 | 0.0154 |
| −0.170 | 4.82×10¹⁷ | 0.3152 | −0.0580 | 0.0003 | 0.4887 | 0.0020 | 0.0335 |
| −0.150 | 1.04×10¹⁸ | 0.6829 | −0.1256 | 0.0006 | 1.0584 | 0.0042 | 0.0726 |
| −0.130 | 2.26×10¹⁸ | 1.4786 | −0.2715 | 0.0012 | 2.2903 | 0.0092 | 0.1572 |
| −0.110 | 4.89×10¹⁸ | 3.1970 | −0.5851 | 0.0027 | 4.9460 | 0.0198 | 0.3399 |
| −0.090 | 1.06×10¹⁹ | 6.8923 | −1.2527 | 0.0063 | 10.6354 | 0.0422 | 0.7335 |
| −0.070 | 2.26×10¹⁹ | 14.7673 | −2.6447 | 0.0153 | 22.6632 | 0.0886 | 1.5746 |
| −0.050 | 4.81×10¹⁹ | 31.2427 | −5.4264 | 0.0398 | 47.4110 | 0.1793 | 3.3443 |
| −0.030 | 9.99×10¹⁹ | 64.4905 | −10.5399 | 0.1104 | 95.7389 | 0.3372 | 6.9542 |

Between those rows, the 1.0×10¹⁷ holes per cm³ of a net doping of 10¹⁷ have this σ/τ, in the same unit:

```
    0.065401    -0.012044     0.000053
   -0.012044     0.101428     0.000408
    0.000053     0.000408     0.006941
```

Dividing by ne²/mₑ = 0.2818, also in that unit, gives 1/m in 1/mₑ:

```
    0.23209    -0.04274     0.00019
   -0.04274     0.35994     0.00145
    0.00019     0.00145     0.02463
```

Its principal masses are 2.7 along [0 1 0], 4.6 along (0.96, 0.29, 0.00) and over 30 along (0.00, 0.00, 1.00). The conductivity mass of grains side by side is their harmonic mean, 4.86 mₑ. The Fermi level lies 0.211 eV from the edge, inside the gap, where one parabolic band of free electrons would hold 7.25×10¹⁵ per cm³. The density-of-states mass is therefore (1.00×10¹⁷/7.25×10¹⁵)^(2/3) = 5.75 mₑ.

With four different tenths of the k-points left out of the fit, though never the two at the edges, the conductivity mass is 5.022, 5.038, 5.034 and 4.967. Its largest change, 0.17 mₑ, is taken as the error from the sampling.

For electrons at 300 K, BoltzTraP2 returned these densities and conductivities, with σ/τ in 10¹⁶ S/(m s):

| Fermi level into the band (eV) | Electrons per cm³ | xx | xy | xz | yy | yz | zz |
| --- | --- | --- | --- | --- | --- | --- | --- |
| −0.270 | 1.05×10¹⁶ | 0.0122 | −0.0009 | −0.0001 | 0.0081 | 0.0000 | 0.0007 |
| −0.250 | 2.28×10¹⁶ | 0.0265 | −0.0019 | −0.0001 | 0.0176 | −0.0001 | 0.0015 |
| −0.230 | 4.95×10¹⁶ | 0.0575 | −0.0041 | −0.0003 | 0.0381 | −0.0001 | 0.0032 |
| −0.210 | 1.07×10¹⁷ | 0.1245 | −0.0089 | −0.0005 | 0.0826 | −0.0003 | 0.0069 |
| −0.190 | 2.33×10¹⁷ | 0.2699 | −0.0192 | −0.0012 | 0.1791 | −0.0006 | 0.0150 |
| −0.170 | 5.04×10¹⁷ | 0.5848 | −0.0416 | −0.0025 | 0.3880 | −0.0013 | 0.0326 |
| −0.150 | 1.09×10¹⁸ | 1.2666 | −0.0900 | −0.0055 | 0.8403 | −0.0028 | 0.0705 |
| −0.130 | 2.36×10¹⁸ | 2.7403 | −0.1948 | −0.0119 | 1.8180 | −0.0061 | 0.1525 |
| −0.110 | 5.11×10¹⁸ | 5.9156 | −0.4207 | −0.0257 | 3.9250 | −0.0132 | 0.3293 |
| −0.090 | 1.10×10¹⁹ | 12.7099 | −0.9049 | −0.0551 | 8.4347 | −0.0285 | 0.7074 |
| −0.070 | 2.36×10¹⁹ | 27.0367 | −1.9289 | −0.1165 | 17.9504 | −0.0610 | 1.5044 |
| −0.050 | 4.98×10¹⁹ | 56.3525 | −4.0362 | −0.2394 | 37.4508 | −0.1286 | 3.1342 |

Between those rows, the 1.0×10¹⁷ electrons per cm³ of a net doping of 10¹⁷ have this σ/τ, in the same unit:

```
    0.116086    -0.008250    -0.000506
   -0.008250     0.077013    -0.000259
   -0.000506    -0.000259     0.006463
```

Dividing by ne²/mₑ = 0.2818, also in that unit, gives 1/m in 1/mₑ:

```
    0.41195    -0.02928    -0.00180
   -0.02928     0.27330    -0.00092
   -0.00180    -0.00092     0.02293
```

Its principal masses are 2.4 along (0.98, −0.20, 0.00), 3.7 along [1 1 0] and over 30 along (0.00, 0.00, 1.00). The conductivity mass of grains side by side is their harmonic mean, 4.24 mₑ. The Fermi level lies 0.212 eV from the edge, inside the gap, where one parabolic band of free electrons would hold 6.94×10¹⁵ per cm³. The density-of-states mass is therefore (1.00×10¹⁷/6.94×10¹⁵)^(2/3) = 5.92 mₑ.

With four different tenths of the k-points left out of the fit, though never the two at the edges, the conductivity mass is 4.296, 4.386, 4.302 and 4.415. Its largest change, 0.18 mₑ, is taken as the error from the sampling. BoltzTraP2's four fits and sums, for both carriers, took 14 s on 4 CPUs (AMD EPYC).

Hotter carriers reach further from the edge, where a band is no longer a parabola and other valleys begin:

| Carriers | T (K) | Lightest | Middle | Heaviest | Conductivity mass | Density-of-states mass |
| --- | --- | --- | --- | --- | --- | --- |
| holes | 300 | 2.68 | 4.56 | over 30 | 4.86 | 5.75 |
| holes | 600 | 4.67 | 6.32 | over 30 | 7.50 | 5.93 |
| holes | 900 | 6.73 | 8.08 | over 30 | 9.97 | 5.74 |
| electrons | 300 | 2.39 | 3.74 | over 30 | 4.24 | 5.92 |
| electrons | 600 | 4.03 | 6.52 | over 30 | 7.25 | 5.59 |
| electrons | 900 | 5.40 | 9.43 | over 30 | 10.0 | 5.13 |

### The undoped crystal

A band holds carriers as N = 2(m kT/2πħ²)^(3/2) levels at its edge would, with m the density-of-states mass above. Heat then excites nᵢ = √(N_c N_v) exp(−E_g/2kT) of each kind. The gap is 2.108 + 0.990 = 3.098 eV, with the correction from the dielectric-dependent hybrid of r²SCAN, and is kept at its value for atoms at rest. Hybrids differ in how much exact exchange they mix in, and so in the gap. In the calculation of this polymorph's optics, HSE06 widens it by 2.574 − 2.119 = 0.455 eV. That would multiply nᵢ at 300 K by exp((0.990 − 0.455) eV/2kT), which is about 31000, and shows how uncertain nᵢ is.

| T (K) | N_c (per cm³) | N_v (per cm³) | E_g/2kT | nᵢ (per cm³) | Fermi level above the valence top (eV) |
| --- | --- | --- | --- | --- | --- |
| 300 | 3.62×10²⁰ | 3.46×10²⁰ | 59.92 | 3.37×10⁻⁶ | 1.548 |
| 600 | 9.39×10²⁰ | 1.02×10²¹ | 29.96 | 9.57×10⁷ | 1.551 |
| 900 | 1.51×10²¹ | 1.79×10²¹ | 19.97 | 3.49×10¹² | 1.556 |

### Limits

A mass's error bar is its largest change when a tenth of the k-points is left out of the fit. That covers the sampling alone, and not the functional or the model. Two of the electrons' bands meet within 0.1 eV of the edge. The series rounds such a crossing, which can move the mass by more than its error bar. Spin–orbit coupling is left out of S5, though heavy elements make up much of a band edge in the run that relaxed the cell, so that side's mass is uncertain. No Boltzmann mobility is given for holes. The holes' conductivity mass is over 3 electron masses, so they would go only about an atomic spacing between collisions, and band transport doesn't describe them. No Boltzmann mobility is given for electrons. The electrons' conductivity mass is over 3 electron masses, so they would go only about an atomic spacing between collisions, and band transport doesn't describe them. Whether the crystal can be doped is a question for its defects.

## Thermoelectric transport in Mg3TeI10 (S5)

The bands are VASP's, in r²SCAN, with a Hubbard U where the polymorph has one.

The values are those of state S5, which stands for the polymorph. The bands, and any rates of scattering, are those of the calculation of the carriers.

### From the bands alone

The Seebeck coefficient S is the mean entropy that a carrier takes with it, over its charge. It depends on how the time between collisions changes with energy, and not on its size, so with few carriers, all of one kind, the bands nearly settle it. Rigid bands are filled to each doping. Two simple models show how much it hangs on the scattering: one time for all carriers, and a rate in proportion to the density of states, as sound waves give. σ/τ is the conductivity for each second of that one time. A mean S is tr(σS)/tr σ, in which each direction counts by its conductivity, so off-diagonal terms can put it outside the three entries shown. The second model's rate can turn the sign of S, which is that model's doing and no prediction. Where heat excites about as many carriers as the doping gives, electrons and holes cancel in S, which then hangs on the gap and on the ratio of their times.

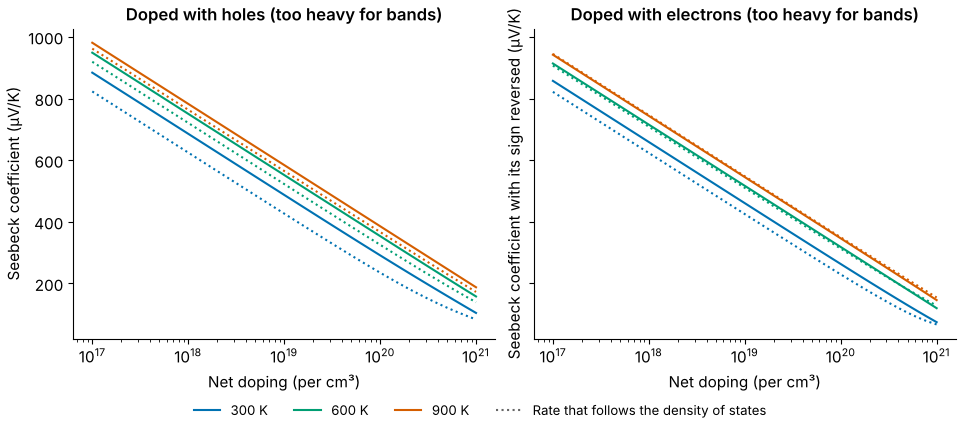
The Seebeck coefficient of Mg3TeI10 (S5) from its bands alone, for grains side by side. Solid lines give every carrier the same time between collisions, and dotted ones a rate of scattering in proportion to the density of states. Where the carriers are too heavy for bands, the values are only formal.

With holes, which are too heavy for band transport, so that these are formal values, BoltzTraP2's sums give the following, with S in μV/K:

| T (K) | Net doping per cm³ | Fermi level into the band (eV) | S xx | S yy | S zz | Mean S | Mean S in the second model | σ/τ (S/(m s)) |
| --- | --- | --- | --- | --- | --- | --- | --- | --- |
| 300 | 10¹⁷ | −0.211 | +903 | +870 | +939 | +884 | +823 | 5.79×10¹⁴ |
| 300 | 3×10¹⁷ | −0.182 | +809 | +775 | +845 | +789 | +728 | 1.74×10¹⁵ |
| 300 | 10¹⁸ | −0.151 | +705 | +672 | +742 | +686 | +625 | 5.79×10¹⁵ |
| 300 | 3×10¹⁸ | −0.123 | +611 | +577 | +647 | +591 | +530 | 1.74×10¹⁶ |
| 300 | 10¹⁹ | −0.091 | +507 | +474 | +543 | +487 | +427 | 5.77×10¹⁶ |
| 300 | 3×10¹⁹ | −0.063 | +412 | +380 | +449 | +393 | +334 | 1.72×10¹⁷ |
| 300 | 10²⁰ | −0.030 | +308 | +278 | +346 | +291 | +235 | 5.58×10¹⁷ |
| 300 | 3×10²⁰ | +0.003 | +213 | +190 | +255 | +201 | +154 | 1.57×10¹⁸ |
| 300 | 10²¹ | +0.048 | +102 | +100 | +168 | +105 | +83 | 4.30×10¹⁸ |
| 600 | 10¹⁷ | −0.477 | +957 | +933 | +1022 | +949 | +919 | 3.76×10¹⁴ |
| 600 | 3×10¹⁷ | −0.421 | +863 | +838 | +928 | +854 | +825 | 1.13×10¹⁵ |
| 600 | 10¹⁸ | −0.358 | +759 | +734 | +824 | +750 | +721 | 3.76×10¹⁵ |
| 600 | 3×10¹⁸ | −0.302 | +664 | +640 | +730 | +656 | +626 | 1.13×10¹⁶ |
| 600 | 10¹⁹ | −0.239 | +561 | +536 | +626 | +552 | +523 | 3.75×10¹⁶ |
| 600 | 3×10¹⁹ | −0.182 | +466 | +441 | +531 | +457 | +428 | 1.12×10¹⁷ |
| 600 | 10²⁰ | −0.119 | +362 | +338 | +428 | +354 | +326 | 3.69×10¹⁷ |
| 600 | 3×10²⁰ | −0.058 | +268 | +243 | +334 | +260 | +234 | 1.07×10¹⁸ |
| 600 | 10²¹ | +0.016 | +166 | +139 | +231 | +158 | +139 | 3.17×10¹⁸ |
| 900 | 10¹⁷ | −0.760 | +992 | +959 | +1041 | +981 | +962 | 2.83×10¹⁴ |
| 900 | 3×10¹⁷ | −0.674 | +898 | +865 | +947 | +886 | +867 | 8.48×10¹⁴ |
| 900 | 10¹⁸ | −0.581 | +794 | +761 | +843 | +783 | +763 | 2.83×10¹⁵ |
| 900 | 3×10¹⁸ | −0.496 | +699 | +666 | +748 | +688 | +669 | 8.48×10¹⁵ |
| 900 | 10¹⁹ | −0.402 | +595 | +563 | +645 | +584 | +565 | 2.82×10¹⁶ |
| 900 | 3×10¹⁹ | −0.317 | +501 | +468 | +550 | +490 | +471 | 8.45×10¹⁶ |
| 900 | 10²⁰ | −0.222 | +397 | +364 | +446 | +386 | +367 | 2.79×10¹⁷ |
| 900 | 3×10²⁰ | −0.134 | +303 | +269 | +351 | +291 | +273 | 8.17×10¹⁷ |
| 900 | 10²¹ | −0.029 | +200 | +163 | +244 | +188 | +173 | 2.50×10¹⁸ |

With four different tenths of the k-points left out of the fit, the mean S at 300 K and 10¹⁹ holes per cm³ is +486.4, +486.4, +484.9 and +488.4.

With electrons, which are too heavy for band transport, so that these are formal values, BoltzTraP2's sums give the following, with S in μV/K:

| T (K) | Net doping per cm³ | Fermi level into the band (eV) | S xx | S yy | S zz | Mean S | Mean S in the second model | σ/τ (S/(m s)) |
| --- | --- | --- | --- | --- | --- | --- | --- | --- |
| 300 | 10¹⁷ | −0.212 | −857 | −858 | −851 | −857 | −822 | 6.65×10¹⁴ |
| 300 | 3×10¹⁷ | −0.183 | −763 | −764 | −757 | −763 | −727 | 2.00×10¹⁵ |
| 300 | 10¹⁸ | −0.152 | −659 | −660 | −653 | −659 | −623 | 6.65×10¹⁵ |
| 300 | 3×10¹⁸ | −0.124 | −564 | −565 | −558 | −564 | −529 | 1.99×10¹⁶ |
| 300 | 10¹⁹ | −0.093 | −461 | −462 | −454 | −461 | −425 | 6.62×10¹⁶ |
| 300 | 3×10¹⁹ | −0.064 | −366 | −367 | −360 | −366 | −331 | 1.96×10¹⁷ |
| 300 | 10²⁰ | −0.031 | −263 | −264 | −257 | −263 | −230 | 6.32×10¹⁷ |
| 300 | 3×10²⁰ | +0.003 | −172 | −171 | −163 | −171 | −142 | 1.71×10¹⁸ |
| 300 | 10²¹ | +0.050 | −80 | −69 | −57 | −75 | −67 | 4.15×10¹⁸ |
| 600 | 10¹⁷ | −0.473 | −920 | −905 | −898 | −914 | −907 | 3.89×10¹⁴ |
| 600 | 3×10¹⁷ | −0.416 | −826 | −811 | −803 | −819 | −812 | 1.17×10¹⁵ |
| 600 | 10¹⁸ | −0.354 | −722 | −707 | −699 | −715 | −708 | 3.89×10¹⁵ |
| 600 | 3×10¹⁸ | −0.297 | −627 | −612 | −605 | −621 | −614 | 1.17×10¹⁶ |
| 600 | 10¹⁹ | −0.235 | −523 | −508 | −501 | −517 | −510 | 3.88×10¹⁶ |
| 600 | 3×10¹⁹ | −0.177 | −429 | −414 | −406 | −422 | −416 | 1.16×10¹⁷ |
| 600 | 10²⁰ | −0.114 | −325 | −309 | −302 | −318 | −313 | 3.78×10¹⁷ |
| 600 | 3×10²⁰ | −0.053 | −231 | −213 | −206 | −224 | −222 | 1.07×10¹⁸ |
| 600 | 10²¹ | +0.026 | −130 | −105 | −97 | −120 | −128 | 2.94×10¹⁸ |
| 900 | 10¹⁷ | −0.747 | −950 | −929 | −922 | −942 | −945 | 2.81×10¹⁴ |
| 900 | 3×10¹⁷ | −0.661 | −856 | −835 | −827 | −847 | −850 | 8.44×10¹⁴ |
| 900 | 10¹⁸ | −0.568 | −752 | −731 | −723 | −744 | −746 | 2.81×10¹⁵ |
| 900 | 3×10¹⁸ | −0.483 | −657 | −636 | −628 | −649 | −652 | 8.43×10¹⁵ |
| 900 | 10¹⁹ | −0.389 | −554 | −533 | −525 | −545 | −548 | 2.81×10¹⁶ |
| 900 | 3×10¹⁹ | −0.303 | −459 | −438 | −430 | −450 | −453 | 8.39×10¹⁶ |
| 900 | 10²⁰ | −0.209 | −355 | −334 | −326 | −346 | −350 | 2.76×10¹⁷ |
| 900 | 3×10²⁰ | −0.119 | −260 | −238 | −229 | −251 | −256 | 7.93×10¹⁷ |
| 900 | 10²¹ | −0.009 | −156 | −130 | −121 | −146 | −155 | 2.30×10¹⁸ |

With four different tenths of the k-points left out of the fit, the mean S at 300 K and 10¹⁹ electrons per cm³ is −459.5, −461.9, −456.8 and −462.5.

### Limits

The error bar on a Seebeck coefficient from the bands alone is its largest change when a tenth of the k-points is left out of the fit. That covers the sampling alone, and not the functional or the model. Two of the electrons' bands meet within 0.1 eV of the edge. The series rounds such a crossing, which can move the mass by more than its error bar. Spin–orbit coupling is left out of S5, though heavy elements make up much of a band edge in the run that relaxed the cell, so that side's mass is uncertain. No power factor is given for holes. The holes' conductivity mass is over 3 electron masses, so they would go only about an atomic spacing between collisions, and band transport doesn't describe them. No power factor is given for electrons. The electrons' conductivity mass is over 3 electron masses, so they would go only about an atomic spacing between collisions, and band transport doesn't describe them. The holes are so heavy that they may hop, and the Seebeck coefficient of a band then doesn't apply. The electrons are so heavy that they may hop, and the Seebeck coefficient of a band then doesn't apply. The bands are taken as rigid, and as they are at 0 K. Whether the crystal can be doped so far, or survives these temperatures, isn't decided here.
